# Simulated properties of TaVAu2O6, polymorph S6

The nominal charges in TaVAu2O6 are Ta +5, V +5, Au +1 and O -2. A structure search gave the polymorphs and their orderings their names. “The learned potential” is the interatomic potential of that search. Our DFT code, like VASP, is a plane-wave DFT code. These logs supplement a report on the compound, whose other calculations supply the inputs that aren't derived here.

S6, an ordered state, as relaxed in r²SCAN+rVV10 with no U, in fractional coordinates:
Cm; a 34.826, b 5.805, c 5.335, α 90.0, β 96.3, γ 90.0
Ta 2a 0.510 0.000 0.476
Ta 2a 0.761 0.000 0.673
Ta 2a 0.575 0.500 0.526
Ta 2a 0.823 0.500 0.954
V 2a 0.744 0.500 0.282
V 2a 0.994 0.000 0.102
V 2a 0.842 0.000 0.345
V 2a 0.592 0.000 0.176
Au 2a 0.917 0.500 0.717
Au 2a 0.666 0.000 0.893
Au 4b 0.669 0.750 0.398
Au 4b 0.917 0.253 0.214
Au 2a 0.921 0.000 0.716
Au 2a 0.667 0.500 0.898
O 2a 0.974 0.500 0.694
O 2a 0.723 0.000 0.875
O 2a 0.543 0.000 0.156
O 4b 0.792 0.250 0.815
O 2a 0.861 0.500 0.745
O 4b 0.608 0.253 0.347
O 2a 0.724 0.500 0.982
O 4b 0.977 0.254 0.246
O 4b 0.856 0.253 0.187
O 2a 0.610 0.500 0.801
O 2a 0.863 0.000 0.642
O 2a 0.979 0.000 0.793
O 4b 0.729 0.753 0.438
O 4b 0.542 0.750 0.601
O 2a 0.794 0.000 0.359
O 2a 0.792 0.500 0.273
O 2a 0.608 0.000 0.891
O 2a 0.542 0.500 0.156
Ta has 6 O at 1.81–2.17 Å; V has 4 O at 1.67–1.79 Å; Au has 2 O at 1.98–2.11 Å.
By those neighbours, the Ta polyhedra share corners with one another and form chains; no two V share an anion; no two Au share an anion. All the bonds between cations and anions together form a three-dimensional network.

A calculation below may use another cell or other axes, or relax the structure again.

## Charges and bonding of TaVAu2O6 in polymorph S6

It is one ordered structure, in space group Cm.

Bader's analysis divides space at the surfaces across which the electron density has no gradient, so that each nucleus has a basin. The basins were found in the density of all electrons, rebuilt from the projector-augmented waves, with the weights of Yu and Trinkle in critic2. The smooth valence density was then added up in them, since a grid can't resolve the cusps at the nuclei.

The cell has 40 atoms, and these vectors in Å, which fix the axes x, y and z and all fractional coordinates: a₁ = (0.5816, 0.0000, -5.3035); a₂ = (0.0000, -5.8048, 0.0000); a₃ = (-17.4132, 2.9024, 0.0056). The density is that of r²SCAN+rVV10 in VASP at 600 eV, on a 3×3×1 mesh of k-points, and is tabulated on a grid of 80×90×256 points.

```
       N       E                     dE             d eps       ncg     rms          rms(c)
DAV:   1    -0.880234450872E+03   -0.88023E+03   -0.16057E+01  4264   0.388E+01    0.808E+01
DAV:   2    -0.880513929468E+03   -0.27948E+00   -0.74211E+00  4360   0.511E+01    0.533E+01
DAV:   3    -0.896143195520E+03   -0.15629E+02   -0.37496E+01  4328   0.136E+02    0.326E+01
DAV:   4    -0.879704042744E+03    0.16439E+02   -0.12029E+01  4388   0.433E+01    0.112E+01
DAV:   5    -0.878225276384E+03    0.14788E+01   -0.48960E+00  4464   0.249E+01    0.383E+00
DAV:   6    -0.878177770838E+03    0.47506E-01   -0.90570E-01  4536   0.105E+01    0.235E+00
DAV:   7    -0.878171585451E+03    0.61854E-02   -0.10586E-01  4552   0.395E+00    0.184E+00
DAV:   8    -0.878173507533E+03   -0.19221E-02   -0.20968E-02  4720   0.108E+00    0.142E+00
DAV:   9    -0.878170567871E+03    0.29397E-02   -0.16664E-02  4424   0.156E+00    0.325E-01
DAV:  10    -0.878170892183E+03   -0.32431E-03   -0.66289E-03  4408   0.985E-01    0.302E-01
DAV:  11    -0.878170764096E+03    0.12809E-03   -0.17487E-03  3976   0.443E-01    0.211E-01
DAV:  12    -0.878170461220E+03    0.30288E-03   -0.60778E-04  3960   0.253E-01    0.105E-01
DAV:  13    -0.878170426612E+03    0.34608E-04   -0.30496E-04  3888   0.136E-01    0.470E-02
DAV:  14    -0.878170438221E+03   -0.11609E-04   -0.55576E-05  2344   0.817E-02
   1 F= -.87817044E+03 E0= -.87817044E+03  d E =-.425356E-30
```

This is critic2's table, with the atoms in order of atomic number. Volumes are in bohr³, each of 0.14818 Å³. The last column has the valence electrons in each basin, and the columns cp, ncp and mult, which label the sites, aren't used. Nor are Pop and Lap, the sums of the whole density and its Laplacian, which the cusps spoil.

```
* Integrated atomic properties
# Integrable properties 1 to 4
# Id   cp   ncp   Name  Z   mult     Volume            Pop             Lap          electrons
  1    1    1      O    8   --   9.03676374E+01  8.94328238E+00  1.39351810E-01  6.98940255E+00
  2    2    2      O    8   --   9.11569309E+01  9.22624357E+00 -1.86428022E+00  6.99444442E+00
  3    3    3      O    8   --   9.59669794E+01  8.98499043E+00  8.06944859E-01  6.99456738E+00
  4    4    4      O    8   --   9.58849296E+01  9.16148586E+00 -3.31344976E-01  7.16300569E+00
  5    5    5      O    8   --   9.03093733E+01  8.96858605E+00  1.53746285E-01  6.99272622E+00
  6    6    6      O    8   --   8.33592531E+01  9.04138554E+00  6.68590610E-01  7.06936642E+00
  7    7    7      O    8   --   8.73614556E+01  8.85069447E+00 -2.27316353E-01  6.85882105E+00
  8    8    8      O    8   --   8.30283456E+01  9.03576133E+00  1.77843491E-01  7.06854540E+00
  9    9    9      O    8   --   8.47187319E+01  9.09898013E+00  1.81548807E+00  7.06498647E+00
  10   10   6      O    8   --   8.31083003E+01  9.07353520E+00  7.91476173E-01  7.06740338E+00
  11   11   10     O    8   --   9.02859363E+01  8.99382548E+00  8.75525612E-01  6.98428739E+00
  12   12   11     O    8   --   8.87526348E+01  8.81502929E+00  3.91617975E-01  6.85862491E+00
  13   13   12     O    8   --   8.95359366E+01  8.83011351E+00 -6.74458121E-02  6.85270608E+00
  14   14   13     O    8   --   8.45309128E+01  9.03733097E+00  1.53198122E-02  7.06212353E+00
  15   15   13     O    8   --   8.48171119E+01  9.06444619E+00  1.62108046E-01  7.06423062E+00
  16   16   8      O    8   --   8.32314567E+01  9.04046983E+00  3.59742703E-02  7.07028745E+00
  17   17   14     O    8   --   9.43999068E+01  9.14624291E+00 -2.05429173E+00  7.15037957E+00
  18   18   15     O    8   --   9.50888744E+01  8.96142827E+00  3.32076776E-01  7.00518104E+00
  19   19   14     O    8   --   9.39757484E+01  9.15036456E+00  3.06863634E-02  7.14678718E+00
  20   20   16     O    8   --   9.42784460E+01  8.98042021E+00 -5.81327486E-01  7.00226726E+00
  21   21   9      O    8   --   8.44470065E+01  9.09825317E+00  8.20023669E-01  7.06297643E+00
  22   22   17     O    8   --   8.99818666E+01  8.84820985E+00  6.44026863E-01  6.85665003E+00
  23   23   4      O    8   --   9.63744632E+01  9.17262745E+00 -1.96914603E-01  7.16647755E+00
  24   24   18     O    8   --   9.52064692E+01  8.96171428E+00 -4.42684175E-01  6.99235770E+00
  25   25   19     V    23  --   5.15519552E+01  2.07341424E+01 -3.80918915E-01  1.07890336E+01
  26   26   20     V    23  --   5.13498625E+01  2.05676288E+01  1.11041059E-01  1.07891063E+01
  27   27   21     V    23  --   5.16719980E+01  2.03768536E+01 -2.48951965E-01  1.07872804E+01
  28   28   22     V    23  --   5.15599887E+01  2.17695526E+01 -8.10183659E-01  1.07886799E+01
  29   29   23     Ta   73  --   6.49247188E+01  8.36063711E+01  7.00693937E-01  1.00620888E+01
  30   30   24     Ta   73  --   6.47726385E+01  6.86872857E+01  4.41209915E-01  1.00478405E+01
  31   31   25     Ta   73  --   6.47348989E+01  6.87320445E+01  7.64784397E-01  1.00618648E+01
  32   32   26     Ta   73  --   6.46665145E+01  6.56378830E+01  1.55218424E-02  1.00483227E+01
  33   33   27     Au   79  --   1.24567681E+02  7.16074215E+01 -2.00207284E-01  1.84406914E+01
  34   34   28     Au   79  --   1.25315470E+02  7.70545979E+01 -2.51443485E-01  1.84739892E+01
  35   35   29     Au   79  --   1.25784171E+02  7.39532681E+01 -7.53727512E-01  1.85555219E+01
  36   36   30     Au   79  --   1.25755797E+02  7.73629939E+01 -5.98101692E-01  1.85534001E+01
  37   37   31     Au   79  --   1.25032560E+02  7.35150791E+01 -1.39686728E+00  1.84943154E+01
  38   38   32     Au   79  --   1.24261553E+02  7.58938004E+01  1.01400495E+00  1.84602328E+01
  39   39   29     Au   79  --   1.25695453E+02  7.40129717E+01 -1.11139341E+00  1.85556365E+01
  40   40   30     Au   79  --   1.25746715E+02  7.56970915E+01  6.09343766E-01  1.85533905E+01
------------------------------------------------------------------------------------------------
  Sum                            3.61756068E+03  1.18569441E+03 -2.47951659E-11  4.00000001E+02
```

critic2 took 8.7 s, reading the grids included, with 16 threads (AMD EPYC).

The basins hold 400.000 of the cell's 400 valence electrons, and fill 536.07 of its 536.07 Å³. An atom's charge is the valence count that the calculation gives it, less the electrons N in its basin. Its radius is that of a sphere of the basin's volume.

| Site | Atoms | Fractional position | Valence | N | Charge (e) | Volume (Å³) | Radius (Å) |
| --- | --- | --- | --- | --- | --- | --- | --- |
| Ta1 | 1 | 0.524 0.490 0.980 | 13 | 10.062 | +2.938 | 9.62 | 1.32 |
| Ta2 | 1 | 0.327 0.239 0.477 | 13 | 10.048 | +2.952 | 9.60 | 1.32 |
| Ta3 | 1 | 0.474 0.925 0.850 | 13 | 10.062 | +2.938 | 9.59 | 1.32 |
| Ta4 | 1 | 0.046 0.677 0.353 | 13 | 10.048 | +2.952 | 9.58 | 1.32 |
| V1 | 1 | 0.718 0.756 0.512 | 13 | 10.789 | +2.211 | 7.64 | 1.22 |
| V2 | 1 | 0.898 0.006 0.012 | 13 | 10.789 | +2.211 | 7.61 | 1.22 |
| V3 | 1 | 0.655 0.158 0.317 | 13 | 10.787 | +2.213 | 7.66 | 1.22 |
| V4 | 1 | 0.824 0.408 0.817 | 13 | 10.789 | +2.211 | 7.64 | 1.22 |
| Au1 | 1 | 0.283 0.583 0.166 | 19 | 18.441 | +0.559 | 18.46 | 1.64 |
| Au2 | 1 | 0.107 0.334 0.669 | 19 | 18.474 | +0.526 | 18.57 | 1.64 |
| Au3 | 2 | 0.602 0.581 0.663 | 19 | 18.556 | +0.444 | 18.63 | 1.64 |
| Au4 | 2 | 0.786 0.830 0.167 | 19 | 18.553 | +0.447 | 18.63 | 1.64 |
| Au5 | 1 | 0.284 0.079 0.158 | 19 | 18.494 | +0.506 | 18.53 | 1.64 |
| Au6 | 1 | 0.102 0.833 0.666 | 19 | 18.460 | +0.540 | 18.41 | 1.64 |
| O1 | 1 | 0.306 0.526 0.053 | 6 | 6.989 | -0.989 | 13.39 | 1.47 |
| O2 | 1 | 0.125 0.277 0.554 | 6 | 6.994 | -0.994 | 13.51 | 1.48 |
| O3 | 1 | 0.844 0.457 0.913 | 6 | 6.995 | -0.995 | 14.22 | 1.50 |
| O4 | 2 | 0.185 0.958 0.415 | 6 | 7.165 | -1.165 | 14.24 | 1.50 |
| O5 | 1 | 0.255 0.639 0.278 | 6 | 6.993 | -0.993 | 13.38 | 1.47 |
| O6 | 2 | 0.653 0.139 0.784 | 6 | 7.068 | -1.068 | 12.33 | 1.43 |
| O7 | 1 | 0.018 0.776 0.551 | 6 | 6.859 | -0.859 | 12.95 | 1.46 |
| O8 | 2 | 0.754 0.768 0.045 | 6 | 7.069 | -1.069 | 12.32 | 1.43 |
| O9 | 2 | 0.813 0.891 0.288 | 6 | 7.064 | -1.064 | 12.53 | 1.44 |
| O10 | 1 | 0.199 0.890 0.780 | 6 | 6.984 | -0.984 | 13.38 | 1.47 |
| O11 | 1 | 0.358 0.137 0.275 | 6 | 6.859 | -0.859 | 13.15 | 1.46 |
| O12 | 1 | 0.207 0.021 0.042 | 6 | 6.853 | -0.853 | 13.27 | 1.47 |
| O13 | 2 | 0.562 0.518 0.541 | 6 | 7.063 | -1.063 | 12.55 | 1.44 |
| O14 | 2 | 0.399 0.707 0.915 | 6 | 7.149 | -1.149 | 13.96 | 1.49 |
| O15 | 1 | 0.641 0.206 0.412 | 6 | 7.005 | -1.005 | 14.09 | 1.50 |
| O16 | 1 | 0.727 0.708 0.416 | 6 | 7.002 | -1.002 | 13.97 | 1.49 |
| O17 | 1 | 0.109 0.392 0.785 | 6 | 6.857 | -0.857 | 13.33 | 1.47 |
| O18 | 1 | 0.844 0.958 0.915 | 6 | 6.992 | -0.992 | 14.11 | 1.50 |

For an error bar the charges were found again in r²SCAN with lighter settings: 500 eV, a 2×2×1 mesh, a grid of 64×72×216 points and no rVV10.

```
* Integrated atomic properties
# Integrable properties 1 to 4
# Id   cp   ncp   Name  Z   mult     Volume            Pop             Lap          electrons
  1    1    1      O    8   --   9.04068166E+01  8.93280699E+00 -6.17808877E+00  6.99085581E+00
  2    2    2      O    8   --   9.12916654E+01  9.19360047E+00  7.35022626E-01  6.99692051E+00
  3    3    3      O    8   --   9.58534379E+01  9.08799879E+00  1.40005291E+00  6.98912405E+00
  4    4    4      O    8   --   9.56836922E+01  9.25292444E+00  2.66125252E+00  7.16140619E+00
  5    5    5      O    8   --   9.03851236E+01  9.08188245E+00 -1.44730561E+00  6.99410984E+00
  6    6    6      O    8   --   8.34613855E+01  9.07629688E+00  5.78609825E-01  7.06962205E+00
  7    7    7      O    8   --   8.74860028E+01  9.03659716E+00 -1.73383240E+00  6.85799460E+00
  8    8    8      O    8   --   8.30681238E+01  9.01789060E+00  2.46419355E-01  7.06846050E+00
  9    9    9      O    8   --   8.47601978E+01  9.18921544E+00 -1.00644788E+00  7.06483242E+00
  10   10   6      O    8   --   8.31676572E+01  9.00129427E+00  4.47503824E-01  7.06741611E+00
  11   11   10     O    8   --   9.03032044E+01  8.97548398E+00 -1.54487807E+00  6.98510597E+00
  12   12   11     O    8   --   8.88642083E+01  8.88050274E+00 -9.87114514E-01  6.85793658E+00
  13   13   12     O    8   --   8.95905746E+01  8.82245953E+00 -2.43367390E+00  6.85156504E+00
  14   14   13     O    8   --   8.44978930E+01  9.13815805E+00 -7.41986836E-01  7.06158905E+00
  15   15   13     O    8   --   8.48200250E+01  9.13739105E+00 -4.01104901E-01  7.06390775E+00
  16   16   8      O    8   --   8.33007945E+01  9.08724374E+00 -1.13039088E+00  7.07043783E+00
  17   17   14     O    8   --   9.43080222E+01  9.11410587E+00  1.47376189E+00  7.14856068E+00
  18   18   15     O    8   --   9.50286482E+01  9.28791243E+00 -3.99494260E+00  7.00115755E+00
  19   19   14     O    8   --   9.38320760E+01  9.11099371E+00  1.38059690E-01  7.14423634E+00
  20   20   16     O    8   --   9.42073167E+01  8.99634585E+00  1.16977390E+00  6.99777638E+00
  21   21   9      O    8   --   8.44490259E+01  9.04640737E+00 -2.94733494E-01  7.06249204E+00
  22   22   17     O    8   --   9.00119639E+01  8.83438981E+00 -1.25311742E+00  6.85559366E+00
  23   23   4      O    8   --   9.62444095E+01  9.25547550E+00 -2.29446518E+00  7.16565113E+00
  24   24   18     O    8   --   9.50664693E+01  9.11065347E+00 -3.87997231E-01  6.98735201E+00
  25   25   19     V    23  --   5.19475165E+01  1.96794204E+01 -7.98876436E-02  1.08073646E+01
  26   26   20     V    23  --   5.17670835E+01  1.93624533E+01 -1.52712001E-01  1.08084699E+01
  27   27   21     V    23  --   5.20856910E+01  1.98979080E+01 -6.61146204E-02  1.08060040E+01
  28   28   22     V    23  --   5.20068306E+01  1.94803035E+01 -1.04560591E-01  1.08080631E+01
  29   29   23     Ta   73  --   6.52411907E+01  6.31053861E+01  3.72362485E-01  1.00672889E+01
  30   30   24     Ta   73  --   6.50684687E+01  8.90286832E+01  3.28955822E+00  1.00523681E+01
  31   31   25     Ta   73  --   6.50232504E+01  6.39590017E+01 -2.98151817E-01  1.00674832E+01
  32   32   26     Ta   73  --   6.49511066E+01  6.67036405E+01 -1.92471003E-01  1.00525721E+01
  33   33   27     Au   79  --   1.24204132E+02  9.05842676E+01 -8.48152063E-01  1.84332280E+01
  34   34   28     Au   79  --   1.24946396E+02  7.60804208E+01 -1.96708950E+00  1.84657794E+01
  35   35   29     Au   79  --   1.25458919E+02  7.32027186E+01  7.84827092E-01  1.85451692E+01
  36   36   30     Au   79  --   1.25436436E+02  7.94640766E+01  1.50414027E+00  1.85437852E+01
  37   37   31     Au   79  --   1.24637394E+02  7.72992346E+01  8.22350778E+00  1.84859229E+01
  38   38   32     Au   79  --   1.23898477E+02  7.43173941E+01  3.78153836E+00  1.84531405E+01
  39   39   29     Au   79  --   1.25368414E+02  7.31639176E+01  6.52951782E-01  1.85454239E+01
  40   40   30     Au   79  --   1.25430642E+02  7.94496373E+01  2.07987639E+00  1.85438390E+01
------------------------------------------------------------------------------------------------
  Sum                            3.61756068E+03  1.20244649E+03 -1.54898316E-12  4.00000006E+02
```

critic2 took 2.9 s, reading the grids included, with 16 threads (Intel(R) Xeon(R) Processor).

Then they were found with those settings in the hybrid HSE06.

```
       N       E                     dE             d eps       ncg     rms          rms(c)
DAV:   1    -0.362893116650E+03   -0.36289E+03   -0.90331E+00  3392   0.272E+01    0.129E+02
DAV:   2    -0.362703732213E+03    0.18938E+00   -0.12146E+00  3428   0.111E+01    0.162E+02
DAV:   3    -0.362762933617E+03   -0.59201E-01   -0.40025E-01  3552   0.505E+00    0.169E+02
DAV:   4    -0.362743360634E+03    0.19573E-01   -0.10323E-01  3300   0.306E+00    0.150E+02
DAV:   5    -0.362750284243E+03   -0.69236E-02   -0.41461E-02  3084   0.129E+00    0.129E+02
DAV:   6    -0.362751331647E+03   -0.10474E-02   -0.10848E-02  2240   0.117E+00    0.104E+02
DAV:   7    -0.362752953642E+03   -0.16220E-02   -0.41882E-03  1464   0.578E-01    0.819E+01
DAV:   8    -0.362754029238E+03   -0.10756E-02   -0.27571E-03  1336   0.540E-01    0.636E+01
DAV:   9    -0.362755269672E+03   -0.12404E-02   -0.67078E-03  2044   0.384E-01    0.574E+01
DAV:  10    -0.362756026385E+03   -0.75671E-03   -0.14907E-03  1296   0.391E-01    0.447E+01
DAV:  11    -0.362756494400E+03   -0.46801E-03   -0.11379E-03  1248   0.299E-01    0.352E+01
DAV:  12    -0.362756807568E+03   -0.31317E-03   -0.78278E-04  1212   0.312E-01    0.273E+01
DAV:  13    -0.362757016092E+03   -0.20852E-03   -0.59561E-04  1164   0.267E-01    0.211E+01
DAV:  14    -0.362757161882E+03   -0.14579E-03   -0.53013E-04  1132   0.281E-01
   1 F= -.36275716E+03 E0= -.36275716E+03  d E =-.717534E-21
```

```
* Integrated atomic properties
# Integrable properties 1 to 4
# Id   cp   ncp   Name  Z   mult     Volume            Pop             Lap          electrons
  1    1    1      O    8   --   9.08142651E+01  8.95494987E+00 -6.25710131E+00  7.01269629E+00
  2    2    2      O    8   --   9.16952763E+01  9.21485472E+00  6.17247193E-01  7.01811985E+00
  3    3    3      O    8   --   9.59353795E+01  9.10604994E+00  1.23245202E+00  7.00768749E+00
  4    4    4      O    8   --   9.58508697E+01  9.27469950E+00  2.81153341E+00  7.18280720E+00
  5    5    5      O    8   --   9.07785753E+01  9.10353953E+00 -1.43803133E+00  7.01557082E+00
  6    6    6      O    8   --   8.37465648E+01  9.09936288E+00  6.20149313E-01  7.09245981E+00
  7    7    7      O    8   --   8.76801308E+01  9.05171143E+00 -1.68788588E+00  6.87365664E+00
  8    8    8      O    8   --   8.33488023E+01  9.04113921E+00  2.82532014E-01  7.09134840E+00
  9    9    9      O    8   --   8.50540559E+01  9.21248374E+00 -9.77525139E-01  7.08806446E+00
  10   10   6      O    8   --   8.34442075E+01  9.02438974E+00  4.82801094E-01  7.09024021E+00
  11   11   10     O    8   --   9.07024369E+01  8.99726192E+00 -1.54707699E+00  7.00664992E+00
  12   12   11     O    8   --   8.90859587E+01  8.89590816E+00 -9.73242766E-01  6.87352288E+00
  13   13   12     O    8   --   8.98197050E+01  8.83914903E+00 -2.39445797E+00  6.86808524E+00
  14   14   13     O    8   --   8.47837894E+01  9.16141768E+00 -7.42523154E-01  7.08479158E+00
  15   15   13     O    8   --   8.51086320E+01  9.16062511E+00 -4.12605486E-01  7.08708483E+00
  16   16   8      O    8   --   8.35951683E+01  9.11053030E+00 -9.59809643E-01  7.09340066E+00
  17   17   14     O    8   --   9.44930182E+01  9.13677840E+00  1.42895497E+00  7.17070282E+00
  18   18   15     O    8   --   9.51378980E+01  9.30633972E+00 -3.95592906E+00  7.02043121E+00
  19   19   14     O    8   --   9.40088236E+01  9.13363503E+00  1.58541825E-01  7.16634911E+00
  20   20   16     O    8   --   9.42898920E+01  9.01500955E+00  1.20192770E+00  7.01684878E+00
  21   21   9      O    8   --   8.47376035E+01  9.06977559E+00 -2.40765880E-01  7.08574321E+00
  22   22   17     O    8   --   9.02337714E+01  8.85046638E+00 -1.29021744E+00  6.87212469E+00
  23   23   4      O    8   --   9.64249166E+01  9.27729595E+00 -2.35321333E+00  7.18709890E+00
  24   24   18     O    8   --   9.51560479E+01  9.12838283E+00 -3.76302777E-01  7.00574713E+00
  25   25   19     V    23  --   5.14539668E+01  1.96112185E+01 -7.70570232E-02  1.07373475E+01
  26   26   20     V    23  --   5.12534869E+01  1.92922783E+01 -9.79522579E-02  1.07379150E+01
  27   27   21     V    23  --   5.15884295E+01  1.98286861E+01 -6.78899565E-02  1.07359599E+01
  28   28   22     V    23  --   5.15089110E+01  1.94127182E+01 -1.06324352E-01  1.07380875E+01
  29   29   23     Ta   73  --   6.48385728E+01  6.30570464E+01  4.70187907E-01  1.00193711E+01
  30   30   24     Ta   73  --   6.46800465E+01  8.89812460E+01  3.42383556E+00  1.00048101E+01
  31   31   25     Ta   73  --   6.46205513E+01  6.39109183E+01 -2.87868277E-01  1.00194504E+01
  32   32   26     Ta   73  --   6.45614903E+01  6.66558935E+01 -2.14453133E-01  1.00049557E+01
  33   33   27     Au   79  --   1.24116976E+02  9.05865296E+01 -9.84414911E-01  1.84369698E+01
  34   34   28     Au   79  --   1.24779011E+02  7.60805694E+01 -2.05194688E+00  1.84668279E+01
  35   35   29     Au   79  --   1.25051786E+02  7.31943746E+01  7.24013294E-01  1.85371886E+01
  36   36   30     Au   79  --   1.25035163E+02  7.94551116E+01  1.55456360E+00  1.85357512E+01
  37   37   31     Au   79  --   1.24403991E+02  7.72981039E+01  8.17997487E+00  1.84855097E+01
  38   38   32     Au   79  --   1.23760518E+02  7.43189520E+01  3.73549646E+00  1.84553365E+01
  39   39   29     Au   79  --   1.24962939E+02  7.31556950E+01  5.77978179E-01  1.85375648E+01
  40   40   30     Au   79  --   1.25019055E+02  7.94406012E+01  1.99240554E+00  1.85357282E+01
------------------------------------------------------------------------------------------------
  Sum                            3.61756068E+03  1.20244570E+03 -9.12159237E-13  4.00000006E+02
```

The error bar is the root of the sum of the squares of the two changes in each element's mean. It covers the settings and the choice between these two functionals, and not the choice of how to divide space.

| Element | First run (e) | Lighter settings (e) | HSE06 (e) | ± |
| --- | --- | --- | --- | --- |
| Ta | +2.945 | +2.940 | +2.988 | 0.048 |
| V | +2.211 | +2.193 | +2.263 | 0.073 |
| Au | +0.489 | +0.498 | +0.501 | 0.009 |
| O | -1.022 | -1.021 | -1.042 | 0.021 |

Hirshfeld's rule divides space otherwise. It shares the density at each point among the atoms in proportion to their free, neutral densities, and usually gives smaller charges. Here it was applied to the smooth valence density of the first run.

```
* Integrated atomic properties
# Integrable properties 1 to 4
# Id   cp   ncp   Name  Z   mult     Volume            Pop             Lap          electrons
  1    1    1      O    8   --   6.11534281E+01  8.25160736E+00 -1.75144184E+00  6.28533555E+00
  2    2    2      O    8   --   6.14997420E+01  8.53612431E+00 -1.79513714E+00  6.29229413E+00
  3    3    3      O    8   --   6.18171870E+01  8.25670876E+00 -1.94176932E+00  6.26583073E+00
  4    4    4      O    8   --   5.78954326E+01  8.29008673E+00 -2.32789729E+00  6.27802936E+00
  5    5    5      O    8   --   6.10533400E+01  8.27628534E+00 -1.76842918E+00  6.28817509E+00
  6    6    6      O    8   --   5.45142954E+01  8.26165706E+00 -2.08083757E+00  6.28750799E+00
  7    7    7      O    8   --   6.15893141E+01  8.25805736E+00 -1.52853301E+00  6.26633882E+00
  8    8    8      O    8   --   5.44951511E+01  8.25769877E+00 -2.08248716E+00  6.28832023E+00
  9    9    9      O    8   --   5.51784452E+01  8.32392500E+00 -2.08102972E+00  6.28790219E+00
  10   10   6      O    8   --   5.45143150E+01  8.29577270E+00 -2.08481667E+00  6.28750945E+00
  11   11   10     O    8   --   6.13365717E+01  8.30580786E+00 -1.76226752E+00  6.28386043E+00
  12   12   11     O    8   --   6.24317626E+01  8.22571150E+00 -1.51922122E+00  6.26961316E+00
  13   13   12     O    8   --   6.27285847E+01  8.24295155E+00 -1.50939517E+00  6.26582937E+00
  14   14   13     O    8   --   5.52160281E+01  8.26468684E+00 -2.07134007E+00  6.28743224E+00
  15   15   13     O    8   --   5.52159694E+01  8.28969145E+00 -2.07469774E+00  6.28742918E+00
  16   16   8      O    8   --   5.44951004E+01  8.26066181E+00 -2.08305346E+00  6.28831783E+00
  17   17   14     O    8   --   5.83126932E+01  8.28227873E+00 -2.27604312E+00  6.27279494E+00
  18   18   15     O    8   --   6.07726476E+01  8.22514248E+00 -1.96751895E+00  6.26784457E+00
  19   19   14     O    8   --   5.83126883E+01  8.29000708E+00 -2.27737169E+00  6.27279473E+00
  20   20   16     O    8   --   6.05733644E+01  8.24521591E+00 -1.96396402E+00  6.26598835E+00
  21   21   9      O    8   --   5.51784555E+01  8.32521169E+00 -2.08070963E+00  6.28790444E+00
  22   22   17     O    8   --   6.30154363E+01  8.25939422E+00 -1.50856737E+00  6.26813391E+00
  23   23   4      O    8   --   5.78954389E+01  8.29774558E+00 -2.32875516E+00  6.27802924E+00
  24   24   18     O    8   --   6.15670269E+01  8.23559005E+00 -1.94444831E+00  6.26570461E+00
  25   25   19     V    23  --   1.30669064E+02  2.24565541E+01  4.50886579E+00  1.24978537E+01
  26   26   20     V    23  --   1.30761307E+02  2.22926471E+01  4.51212249E+00  1.25003174E+01
  27   27   21     V    23  --   1.31444153E+02  2.21000500E+01  4.51682515E+00  1.24971520E+01
  28   28   22     V    23  --   1.31024861E+02  2.34940531E+01  4.50637210E+00  1.24993370E+01
  29   29   23     Ta   73  --   1.54339783E+02  8.58301702E+01  6.02598551E+00  1.23221468E+01
  30   30   24     Ta   73  --   1.57287478E+02  7.09184788E+01  6.11417381E+00  1.23149725E+01
  31   31   25     Ta   73  --   1.54214075E+02  7.09559244E+01  6.06092465E+00  1.23220712E+01
  32   32   26     Ta   73  --   1.56580374E+02  6.78688912E+01  6.10309523E+00  1.23154566E+01
  33   33   27     Au   79  --   1.34250020E+02  7.19196412E+01  7.83037139E-01  1.87565532E+01
  34   34   28     Au   79  --   1.33829556E+02  7.73323331E+01  6.77413211E-01  1.87558434E+01
  35   35   29     Au   79  --   1.31447235E+02  7.41500759E+01  4.31151463E-01  1.87562638E+01
  36   36   30     Au   79  --   1.31463479E+02  7.75621275E+01  4.37387728E-01  1.87563749E+01
  37   37   31     Au   79  --   1.33060436E+02  7.37668976E+01  5.71375522E-01  1.87508471E+01
  38   38   32     Au   79  --   1.33515869E+02  7.61826451E+01  6.91868602E-01  1.87532553E+01
  39   39   29     Au   79  --   1.31447104E+02  7.42096621E+01  4.30956972E-01  1.87562602E+01
  40   40   30     Au   79  --   1.31463469E+02  7.58962354E+01  4.38176958E-01  1.87563750E+01
------------------------------------------------------------------------------------------------
  Sum                            3.61756068E+03  1.18569441E+03 -4.42302917E-10  4.00000001E+02
```

critic2 took 14.7 s, reading the grids included, with 16 threads (AMD EPYC).

| Element | Valence | Mean N | Hirshfeld charge (e) | Bader charge (e) |
| --- | --- | --- | --- | --- |
| Ta | 13 | 12.319 | +0.681 | +2.945 |
| V | 13 | 12.499 | +0.501 | +2.211 |
| Au | 19 | 18.755 | +0.245 | +0.489 |
| O | 6 | 6.279 | -0.279 | -1.022 |

The nominal charges are oxidation states that were assumed with the composition, and not calculated, so they need not be this structure's. Against them the mean Bader charges are Ta +2.94 for +5 (59%), V +2.21 for +5 (44%), Au +0.49 for +1 (49%) and O -1.02 for -2 (51%).

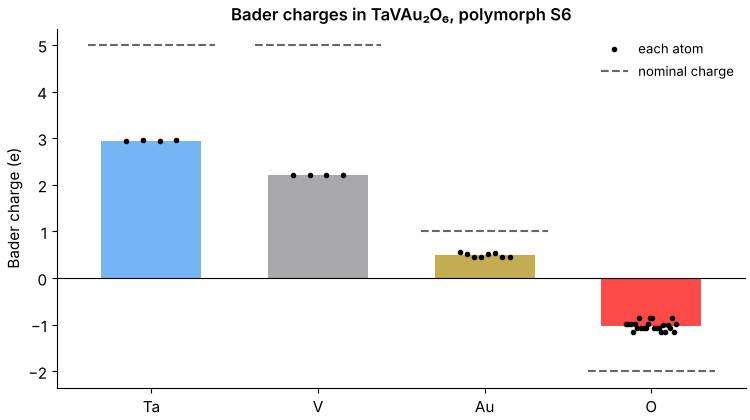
The Bader charge of each atom (dots) and each element's mean (bars), with the assumed nominal charges (dashed).

Neighbours are pairs with no third atom in the sphere that they span, and within 1.2 times either atom's nearest distance, with each distance scaled by the two covalent radii. A contact with under a fifth of the density of the densest one between the same elements is left out, as is one whose line dips twice. Along each pair's straight line the density of all electrons was interpolated, and its least value found. That lies close to the bond critical point of an unbent bond. It is low where closed shells touch, and higher where electrons are shared. Its place divides the distance into two radii.

| Pair | Distance (Å) | In the cell | Least density (e/Å³) | First radius (Å) | Second radius (Å) |
| --- | --- | --- | --- | --- | --- |
| V2–O18 | 1.668 | 1 | 1.521 | 0.85 | 0.82 |
| V4–O3 | 1.669 | 1 | 1.517 | 0.85 | 0.82 |
| V3–O11 | 1.670 | 1 | 1.527 | 0.85 | 0.82 |
| V1–O16 | 1.671 | 1 | 1.503 | 0.85 | 0.82 |
| V1–O7 | 1.671 | 1 | 1.523 | 0.85 | 0.82 |
| V3–O15 | 1.673 | 1 | 1.494 | 0.85 | 0.82 |
| V2–O12 | 1.676 | 1 | 1.511 | 0.85 | 0.82 |
| V4–O17 | 1.678 | 1 | 1.504 | 0.86 | 0.82 |
| V1–O13 | 1.788 | 2 | 1.098 | 0.91 | 0.88 |
| V3–O9 | 1.788 | 2 | 1.095 | 0.91 | 0.88 |
| V2–O8 | 1.790 | 2 | 1.090 | 0.91 | 0.88 |
| V4–O6 | 1.790 | 2 | 1.092 | 0.91 | 0.88 |
| Ta3–O10 | 1.808 | 1 | 1.357 | 0.96 | 0.85 |
| Ta1–O1 | 1.809 | 1 | 1.348 | 0.96 | 0.85 |
| Ta4–O5 | 1.814 | 1 | 1.329 | 0.96 | 0.85 |
| Ta2–O2 | 1.815 | 1 | 1.325 | 0.96 | 0.85 |
| Ta1–O14 | 1.910 | 2 | 1.053 | 1.01 | 0.90 |
| Ta3–O14 | 1.910 | 2 | 1.053 | 1.01 | 0.90 |
| Ta2–O4 | 1.911 | 2 | 1.037 | 1.01 | 0.90 |
| Ta4–O4 | 1.911 | 2 | 1.038 | 1.01 | 0.90 |
| Ta4–O16 | 2.120 | 1 | 0.619 | 1.10 | 1.02 |
| Ta2–O15 | 2.123 | 1 | 0.616 | 1.10 | 1.02 |
| Ta1–O8 | 2.128 | 2 | 0.608 | 1.11 | 1.02 |
| Ta3–O6 | 2.131 | 2 | 0.604 | 1.11 | 1.02 |
| Ta2–O13 | 2.138 | 2 | 0.593 | 1.11 | 1.03 |
| Ta4–O9 | 2.139 | 2 | 0.591 | 1.11 | 1.03 |
| Ta1–O3 | 2.168 | 1 | 0.551 | 1.13 | 1.04 |
| Ta3–O18 | 2.168 | 1 | 0.552 | 1.13 | 1.04 |
| Au1–O5 | 1.979 | 1 | 0.891 | 1.05 | 0.93 |
| Au1–O1 | 1.982 | 1 | 0.884 | 1.05 | 0.93 |
| Au6–O10 | 1.988 | 1 | 0.875 | 1.05 | 0.93 |
| Au2–O2 | 1.998 | 1 | 0.854 | 1.06 | 0.94 |
| Au6–O7 | 2.003 | 1 | 0.845 | 1.06 | 0.94 |
| Au2–O17 | 2.021 | 1 | 0.818 | 1.07 | 0.95 |
| Au5–O11 | 2.026 | 1 | 0.802 | 1.09 | 0.93 |
| Au5–O12 | 2.026 | 1 | 0.810 | 1.09 | 0.93 |
| Au3–O6 | 2.102 | 2 | 0.677 | 1.11 | 0.99 |
| Au4–O8 | 2.103 | 2 | 0.675 | 1.11 | 0.99 |
| Au3–O13 | 2.107 | 2 | 0.672 | 1.12 | 0.99 |
| Au4–O9 | 2.107 | 2 | 0.671 | 1.12 | 0.99 |
| Au4–Au4 | 2.870 | 1 | 0.284 | 1.44 | 1.44 |
| Au3–Au3 | 2.902 | 1 | 0.270 | 1.45 | 1.45 |
| Au2–Au6 | 2.903 | 2 | 0.268 | 1.45 | 1.45 |
| Au3–Au3 | 2.903 | 1 | 0.269 | 1.45 | 1.45 |
| Au1–Au5 | 2.905 | 2 | 0.267 | 1.45 | 1.45 |
| Au4–Au4 | 2.935 | 1 | 0.256 | 1.47 | 1.47 |
| Au1–Au4 | 3.014 | 2 | 0.216 | 1.51 | 1.51 |
| Au2–Au3 | 3.024 | 2 | 0.212 | 1.51 | 1.51 |
| Au3–Au6 | 3.029 | 2 | 0.212 | 1.51 | 1.51 |
| Au1–Au4 | 3.044 | 2 | 0.205 | 1.52 | 1.52 |
| Au3–Au6 | 3.045 | 2 | 0.204 | 1.52 | 1.52 |
| Au4–Au5 | 3.046 | 2 | 0.206 | 1.52 | 1.52 |
| Au4–Au5 | 3.050 | 2 | 0.205 | 1.52 | 1.52 |
| Au2–Au3 | 3.053 | 2 | 0.204 | 1.53 | 1.53 |

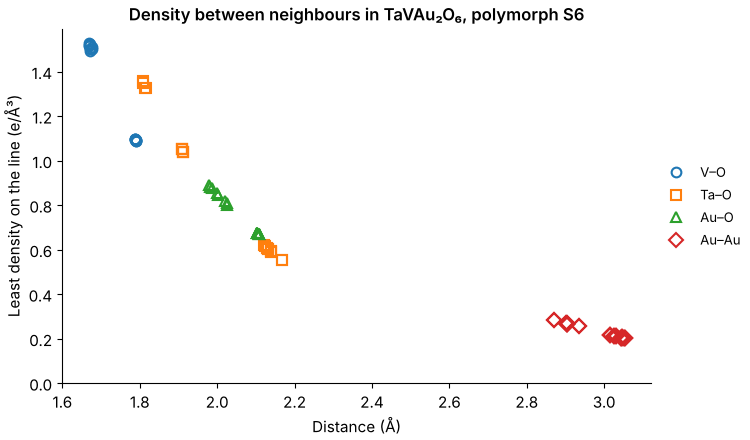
The least electron density on the straight line between each pair of neighbours, against their distance.

This is the density in e/Å³ along the densest contact of each pair of elements, against the share of the way from the first atom to the second.

| Share | V–O, 1.67 Å | Ta–O, 1.81 Å | Au–O, 1.98 Å | Au–Au, 2.87 Å |
| --- | --- | --- | --- | --- |
| 0.15 | 22.5 | 133 | 86.3 | 19.2 |
| 0.20 | 12.7 | 41.7 | 25.5 | 8.13 |
| 0.25 | 9.54 | 16.2 | 12.6 | 3.56 |
| 0.30 | 6.33 | 8.32 | 6.75 | 1.63 |
| 0.35 | 3.94 | 4.75 | 3.58 | 0.817 |
| 0.40 | 2.51 | 2.83 | 1.98 | 0.468 |
| 0.45 | 1.79 | 1.84 | 1.23 | 0.323 |
| 0.50 | 1.54 | 1.42 | 0.936 | 0.284 |
| 0.55 | 1.6 | 1.37 | 0.902 | 0.323 |
| 0.60 | 1.92 | 1.61 | 1.07 | 0.468 |
| 0.65 | 2.49 | 2.09 | 1.44 | 0.817 |
| 0.70 | 3.35 | 2.87 | 2.07 | 1.63 |
| 0.75 | 4.53 | 4.01 | 3.06 | 3.56 |
| 0.80 | 5.95 | 5.48 | 4.45 | 8.13 |
| 0.85 | 8.05 | 7.37 | 6.22 | 19.2 |

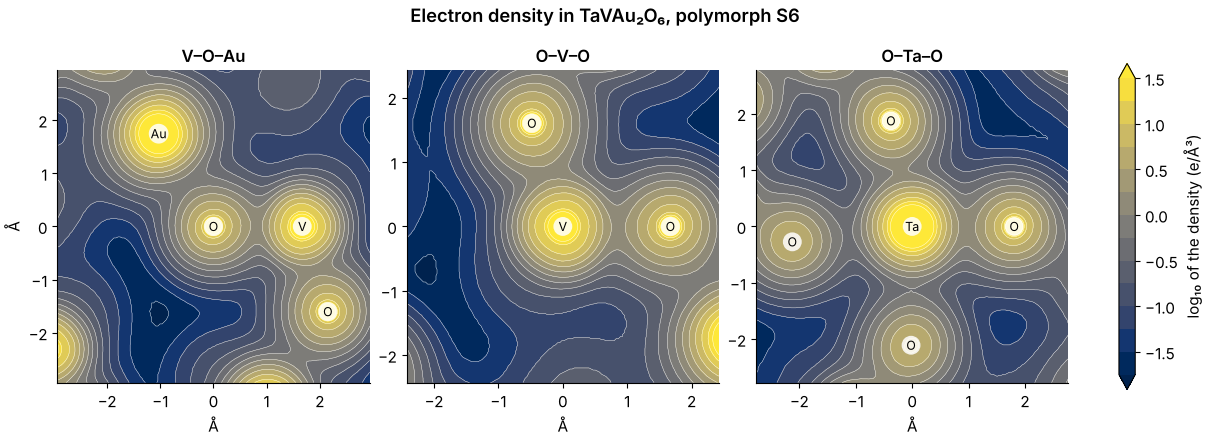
The density of all electrons in planes through V–O–Au, O–V–O and O–Ta–O, with contours a quarter of a decade apart. Atoms within 0.35 Å of a plane are labelled.

The electron localisation function, ELF, is near 1 where electrons pair, 0.5 in a uniform gas, and near 0 between closed shells. It was found from the smooth valence orbitals on a grid of 32×36×108 points, so it is only qualitative near a nucleus, and means nothing inside the cores. These are its values along the same lines.

| Share | V–O | Ta–O | Au–O | Au–Au |
| --- | --- | --- | --- | --- |
| 0.25 | 0.73 | 0.84 | 0.59 | 0.54 |
| 0.30 | 0.70 | 0.81 | 0.52 | 0.45 |
| 0.35 | 0.59 | 0.72 | 0.41 | 0.37 |
| 0.40 | 0.43 | 0.54 | 0.29 | 0.28 |
| 0.45 | 0.32 | 0.34 | 0.19 | 0.21 |
| 0.50 | 0.31 | 0.27 | 0.18 | 0.18 |
| 0.55 | 0.46 | 0.36 | 0.32 | 0.21 |
| 0.60 | 0.66 | 0.57 | 0.54 | 0.28 |
| 0.65 | 0.78 | 0.74 | 0.75 | 0.37 |
| 0.70 | 0.81 | 0.80 | 0.83 | 0.45 |
| 0.75 | 0.76 | 0.78 | 0.81 | 0.54 |

| Pair | Mean ELF where the density is least |
| --- | --- |
| V–O | 0.32 |
| Ta–O | 0.24 |
| Au–O | 0.22 |
| Au–Au | 0.15 |

Its maxima above 0.6 that lie over 0.45 Å from every nucleus mark bonding pairs, lone pairs, or the closed outer shell of an anion or a cation. One this close to a heavy atom can lie inside its core. In a void with almost no density the function is unreliable. Those over 0.5 Å beyond the nearest atom's covalent radius aren't listed. This is the highest beside each site.

| Nearest site | ELF | Fractional position | Distance (Å) | Next nearest | Its distance (Å) |
| --- | --- | --- | --- | --- | --- |
| O17 | 0.88 | 0.219 0.389 0.796 | 0.60 | V4 | 2.18 |
| O12 | 0.88 | 0.312 0.028 0.028 | 0.64 | V2 | 2.20 |
| O11 | 0.88 | 0.250 0.139 0.287 | 0.64 | V3 | 2.17 |
| O7 | 0.88 | 0.125 0.778 0.537 | 0.65 | V1 | 2.17 |
| Ta1 | 0.87 | 0.438 0.472 0.972 | 0.47 | O1 | 1.64 |
| O3 | 0.87 | 0.938 0.472 0.935 | 0.59 | V4 | 2.08 |
| O18 | 0.87 | 0.906 0.944 0.889 | 0.60 | V2 | 2.14 |
| O16 | 0.87 | 0.625 0.694 0.398 | 0.60 | V1 | 1.99 |
| Ta2 | 0.86 | 0.344 0.167 0.491 | 0.52 | O13 | 1.69 |
| Ta4 | 0.86 | 0.031 0.750 0.343 | 0.50 | O9 | 1.72 |
| Ta3 | 0.86 | 0.500 0.861 0.833 | 0.47 | O6 | 1.67 |
| O15 | 0.86 | 0.750 0.222 0.426 | 0.61 | V3 | 1.92 |
| O10 | 0.86 | 0.094 0.889 0.787 | 0.59 | Au6 | 2.11 |
| O6 | 0.86 | 0.562 0.111 0.796 | 0.58 | Ta3 | 1.66 |
| O13 | 0.86 | 0.531 0.417 0.528 | 0.61 | Ta2 | 1.59 |
| O1 | 0.86 | 0.219 0.472 0.037 | 0.58 | Ta1 | 2.02 |
| O9 | 0.86 | 0.906 0.861 0.306 | 0.60 | Ta4 | 1.60 |
| O5 | 0.86 | 0.344 0.694 0.296 | 0.60 | Ta4 | 1.98 |
| O2 | 0.86 | 0.031 0.306 0.537 | 0.59 | Ta2 | 2.00 |
| O8 | 0.86 | 0.656 0.722 0.037 | 0.58 | Ta1 | 1.65 |
| O14 | 0.85 | 0.281 0.694 0.917 | 0.63 | Ta1 | 2.11 |
| O4 | 0.84 | 0.125 0.028 0.435 | 0.60 | Ta2 | 1.65 |
| V4 | 0.83 | 0.812 0.389 0.787 | 0.52 | O17 | 1.58 |
| V3 | 0.83 | 0.656 0.139 0.287 | 0.52 | O11 | 1.58 |
| V1 | 0.83 | 0.625 0.750 0.500 | 0.52 | O16 | 1.61 |
| V2 | 0.82 | 0.812 0.000 0.000 | 0.48 | O18 | 1.50 |
| Au1 | 0.65 | 0.344 0.611 0.148 | 0.52 | O1 | 1.67 |
| Au6 | 0.65 | 0.031 0.861 0.648 | 0.51 | O7 | 1.70 |
| Au2 | 0.65 | 0.094 0.389 0.648 | 0.52 | O2 | 1.70 |
| Au5 | 0.64 | 0.344 0.139 0.176 | 0.51 | O11 | 1.74 |
| Au4 | 0.64 | 0.844 0.361 0.148 | 0.51 | O8 | 1.82 |
| Au3 | 0.64 | 0.562 0.556 0.685 | 0.51 | O6 | 1.75 |

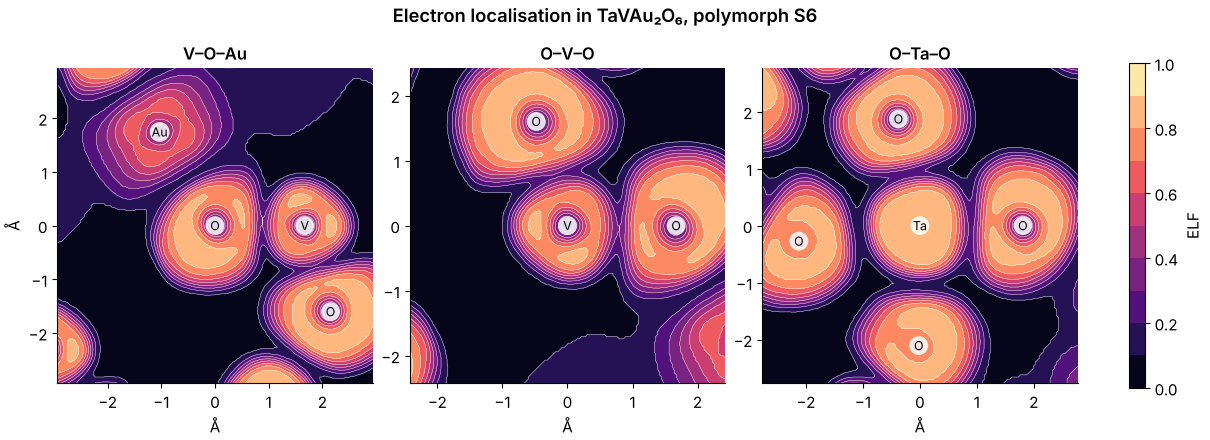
The electron localisation function of the valence electrons in planes through V–O–Au, O–V–O and O–Ta–O. Atoms within 0.35 Å of a plane are labelled, and values inside their cores mean nothing. Any specks or ragged edges where the density is low are numerical noise.

VASP averages an electron's electrostatic energy in the smooth density over a small sphere round each nucleus. Between atoms of one element, a lower energy tends to bind the core electrons more tightly. It isn't a core level, which also feels exchange and correlation, and the true shape of the atom's own shells inside its sphere. So calculated core levels can split by more or less. These are VASP's values in eV, with the atoms in order of atomic number.

```
 average (electrostatic) potential at core
       1-119.1666       2-119.0927       3-119.3455       4-119.1693       5-119.1372
       6-119.8174       7-119.7409       8-119.8086       9-119.7944      10-119.8174
      11-119.1412      12-119.7072      13-119.5777      14-119.8083      15-119.8083
      16-119.8086      17-119.0936      18-119.4513      19-119.0936      20-119.4773
      21-119.7944      22-119.5791      23-119.1693      24-119.3446      25-103.1051
      26-103.0286      27-103.0944      28-103.0382      29 -96.2241      30 -96.2971
      31 -96.2134      32 -96.2991      33 -94.3803      34 -94.3678      35 -94.3229
      36 -94.3126      37 -94.3741      38 -94.3748      39 -94.3229      40 -94.3126
```

| Site | Energy at the core (eV) | Below the element's mean (eV) | Madelung potential of the Bader charges (V) | Of the nominal charges (V) |
| --- | --- | --- | --- | --- |
| Ta1 | -96.224 | -0.03 | -29.53 | -52.60 |
| Ta2 | -96.297 | +0.04 | -29.93 | -52.42 |
| Ta3 | -96.213 | -0.05 | -29.51 | -52.60 |
| Ta4 | -96.299 | +0.04 | -29.94 | -52.47 |
| V1 | -103.105 | +0.04 | -24.60 | -52.73 |
| V2 | -103.029 | -0.04 | -24.55 | -53.24 |
| V3 | -103.094 | +0.03 | -24.66 | -52.79 |
| V4 | -103.038 | -0.03 | -24.59 | -53.30 |
| Au1 | -94.380 | +0.03 | -7.01 | -13.45 |
| Au2 | -94.368 | +0.02 | -6.05 | -11.91 |
| Au3 | -94.323 | -0.02 | -4.51 | -8.71 |
| Au4 | -94.313 | -0.03 | -4.56 | -8.84 |
| Au5 | -94.374 | +0.03 | -5.25 | -10.62 |
| Au6 | -94.375 | +0.03 | -6.20 | -12.11 |
| O1 | -119.167 | -0.32 | +11.50 | +20.66 |
| O2 | -119.093 | -0.40 | +11.61 | +21.39 |
| O3 | -119.346 | -0.14 | +13.19 | +26.96 |
| O4 | -119.169 | -0.32 | +15.96 | +26.40 |
| O5 | -119.137 | -0.35 | +11.56 | +21.14 |
| O6 | -119.817 | +0.33 | +14.17 | +27.71 |
| O7 | -119.741 | +0.25 | +10.58 | +25.00 |
| O8 | -119.809 | +0.32 | +14.19 | +27.73 |
| O9 | -119.794 | +0.31 | +13.83 | +27.59 |
| O10 | -119.141 | -0.35 | +11.43 | +20.67 |
| O11 | -119.707 | +0.22 | +10.56 | +25.11 |
| O12 | -119.578 | +0.09 | +10.04 | +23.70 |
| O13 | -119.808 | +0.32 | +13.87 | +27.71 |
| O14 | -119.094 | -0.40 | +15.67 | +25.38 |
| O15 | -119.451 | -0.04 | +13.46 | +27.95 |
| O16 | -119.477 | -0.01 | +13.44 | +27.95 |
| O17 | -119.579 | +0.09 | +10.06 | +23.62 |
| O18 | -119.345 | -0.14 | +13.20 | +26.98 |

The Madelung potentials are Ewald sums over point charges at the other nuclei. A higher one binds electrons more tightly, but it leaves out the atom's own charge and the shapes of its neighbours, so it need not follow small shifts. Their energy, E = ½ Σ qV, is -11.45 eV per atom with the Bader charges and -42.83 with the nominal ones.

## Thermal expansion and heat capacity of polymorph S6

The phonons here are calculated in the learned interatomic potential that was used for the structure search.

A harmonic crystal doesn't expand. A real one does because its frequencies change with strain, so that straining it can lower the phonons' free energy at the cost of some elastic energy. Two routes are taken. The first expands to first order about the static structure, which gives every direction. The second finds the least of the free energy over several volumes, which also gives the bulk modulus against temperature, but it keeps the static shape of the cell at each volume. Neither includes the change of frequency that the phonons' own amplitudes bring.

### Polymorph S6

The structure (Cm, 40 atoms) was taken from DFT and relaxed again in the learned potential, since phonons need a structure at rest in the forces that are used. Its volume went from 13.402 to 13.354 Å³ per atom, a change of −0.4%, and the furthest that an atom moved within the cell was 0.029 Å. The conventional cell is then a = 34.691, b = 5.799 and c = 5.344 Å, with α = 90.0°, β = 96.5° and γ = 90.0°.

The force constants come from moving each of the 40 atoms of the primitive cell by ±0.02 Å along three axes, in a supercell of 2840 atoms. On a mesh of 12×10×4 wave vectors, which avoids Γ, the frequencies reach 30.28 THz and average 10.52 THz. The lowest is 0.15 THz, so none on this mesh is imaginary.

The softest interpolated modes were calculated again in supercells that hold their wave vectors, which are given in the conventional cell's reciprocal axes.

| q | Atoms in the supercell | Lowest mode as interpolated (THz) | Calculated directly (THz) |
| --- | --- | --- | --- |
| (−9/29, −1/29, 4/29) | 1160 | 0.09i | 0.49 |

The mesh's modes are spread as follows, per atom of the crystal. Each mode is divided among the elements by their shares of its kinetic energy.

| Frequency (THz) | All | O | V | Ta | Au |
| --- | --- | --- | --- | --- | --- |
| 0.00 to 1.01 | 0.0157 | 0.0020 | 0.0010 | 0.0039 | 0.0088 |
| 1.01 to 2.02 | 0.2052 | 0.0188 | 0.0070 | 0.0336 | 0.1459 |
| 2.02 to 3.03 | 0.3499 | 0.0268 | 0.0104 | 0.0615 | 0.2511 |
| 3.03 to 4.04 | 0.1953 | 0.0160 | 0.0068 | 0.0410 | 0.1314 |
| 4.04 to 5.05 | 0.1380 | 0.0585 | 0.0231 | 0.0408 | 0.0156 |
| 5.05 to 6.06 | 0.2266 | 0.1286 | 0.0558 | 0.0292 | 0.0129 |
| 6.06 to 7.07 | 0.1872 | 0.1118 | 0.0397 | 0.0276 | 0.0081 |
| 7.07 to 8.08 | 0.1684 | 0.1278 | 0.0196 | 0.0166 | 0.0043 |
| 8.08 to 9.08 | 0.1640 | 0.1446 | 0.0086 | 0.0087 | 0.0020 |
| 9.08 to 10.09 | 0.1262 | 0.1063 | 0.0133 | 0.0050 | 0.0015 |
| 10.09 to 11.10 | 0.1623 | 0.1389 | 0.0136 | 0.0082 | 0.0017 |
| 11.10 to 12.11 | 0.0861 | 0.0749 | 0.0025 | 0.0062 | 0.0026 |
| 12.11 to 13.12 | 0.0750 | 0.0620 | 0.0005 | 0.0094 | 0.0031 |
| 13.12 to 14.13 | 0.0485 | 0.0467 | 0.0014 | 0.0003 | 0.0001 |
| 14.13 to 15.14 | 0.0952 | 0.0910 | 0.0018 | 0.0005 | 0.0019 |
| 15.14 to 16.15 | 0.1351 | 0.1246 | 0.0028 | 0.0005 | 0.0072 |
| 16.15 to 17.16 | 0.0211 | 0.0198 | 0.0003 | 0.0001 | 0.0009 |
| 17.16 to 18.17 | 0.0034 | 0.0031 | 0.0003 | 0.0000 | 0.0000 |
| 18.17 to 19.18 | 0.0126 | 0.0114 | 0.0010 | 0.0001 | 0.0000 |
| 19.18 to 20.19 | 0.1028 | 0.0806 | 0.0214 | 0.0007 | 0.0001 |
| 20.19 to 21.20 | 0.0675 | 0.0555 | 0.0118 | 0.0002 | 0.0001 |
| 21.20 to 22.21 | 0.0194 | 0.0164 | 0.0029 | 0.0001 | 0.0000 |
| 22.21 to 23.22 | 0.0317 | 0.0280 | 0.0031 | 0.0005 | 0.0000 |
| 23.22 to 24.23 | 0.0373 | 0.0339 | 0.0019 | 0.0013 | 0.0001 |
| 24.23 to 25.23 | 0.0503 | 0.0418 | 0.0074 | 0.0010 | 0.0001 |
| 25.23 to 26.24 | 0.1409 | 0.1119 | 0.0284 | 0.0005 | 0.0001 |
| 26.24 to 27.25 | 0.0321 | 0.0261 | 0.0057 | 0.0002 | 0.0000 |
| 27.25 to 28.26 | 0.0020 | 0.0017 | 0.0002 | 0.0001 | 0.0000 |
| 28.26 to 29.27 | 0.0672 | 0.0599 | 0.0056 | 0.0015 | 0.0002 |
| 29.27 to 30.28 | 0.0328 | 0.0305 | 0.0019 | 0.0004 | 0.0001 |

#### Heat capacity and entropy

With x = hν/kT, a mode adds k·x²eˣ/(eˣ − 1)² to the heat capacity, k[x/(eˣ − 1) − ln(1 − e⁻ˣ)] to the entropy, and hν/2 + kT ln(1 − e⁻ˣ) to the free energy. These are averaged over the mesh, and given per atom. The mean square frequency is 173.60 THz², which corresponds to a Debye temperature of (h/k)·√(5⟨ν²⟩/3) = 816 K.

| T (K) | Free energy (meV) | Energy (meV) | Entropy (k) | Cv (k) | Cv (J/(g K)) |
| --- | --- | --- | --- | --- | --- |
| 0 | 65.25 | 65.25 | 0.0000 | 0.0000 | 0.0000 |
| 30 | 65.17 | 65.46 | 0.1134 | 0.2693 | 0.0310 |
| 40 | 65.03 | 65.76 | 0.2126 | 0.4264 | 0.0491 |
| 50 | 64.80 | 66.19 | 0.3237 | 0.5736 | 0.0661 |
| 75 | 63.78 | 67.79 | 0.6202 | 0.9017 | 0.1039 |
| 100 | 62.13 | 70.04 | 0.9186 | 1.1783 | 0.1357 |
| 125 | 59.83 | 72.84 | 1.2071 | 1.4090 | 0.1623 |
| 150 | 56.93 | 76.09 | 1.4816 | 1.6023 | 0.1846 |
| 200 | 49.44 | 83.68 | 1.9864 | 1.9063 | 0.2196 |
| 250 | 39.89 | 92.40 | 2.4373 | 2.1324 | 0.2456 |
| 300 | 28.51 | 101.97 | 2.8419 | 2.3032 | 0.2653 |
| 350 | 15.46 | 112.19 | 3.2071 | 2.4333 | 0.2803 |
| 400 | 0.92 | 122.90 | 3.5389 | 2.5333 | 0.2918 |
| 450 | −14.99 | 133.99 | 3.8419 | 2.6109 | 0.3007 |
| 500 | −32.15 | 145.37 | 4.1203 | 2.6717 | 0.3078 |
| 600 | −69.85 | 168.80 | 4.6157 | 2.7589 | 0.3178 |
| 700 | −111.52 | 192.84 | 5.0456 | 2.8165 | 0.3244 |
| 800 | −156.66 | 217.29 | 5.4244 | 2.8561 | 0.3290 |
| 900 | −204.89 | 242.03 | 5.7625 | 2.8844 | 0.3323 |
| 1000 | −255.88 | 266.98 | 6.0676 | 2.9052 | 0.3346 |

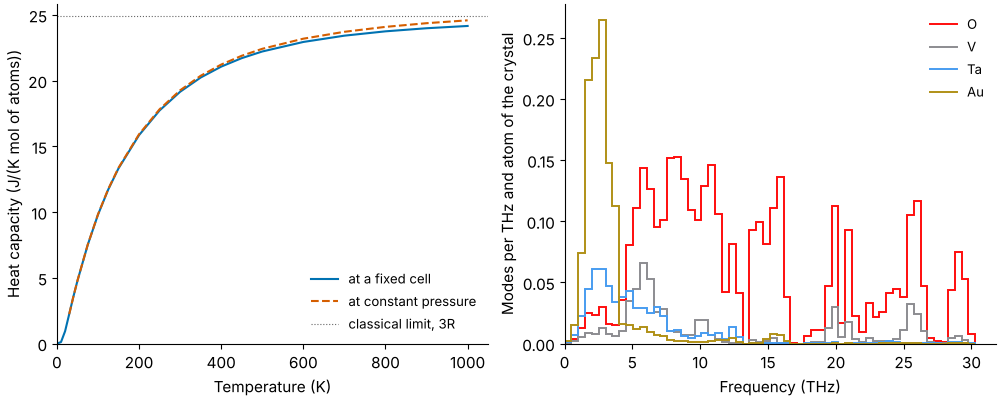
The lattice's heat capacity in S6 (left), and the density of the phonons from which it comes, divided among the elements by their shares of each mode's kinetic energy (right).

#### Stiffness

The cell was strained by ±0.6% in each of the six Voigt directions, with shears as engineering strains, and its atoms were relaxed each time. x, y and z are the Cartesian axes in which the conventional cell's unit vectors are a = (1.000, 0.000, −0.002), b = (0.000, 1.000, 0.000), c = (−0.110, 0.000, 0.994). Stresses are in GPa, and positive in tension.

| Strain | xx | yy | zz | yz | xz | xy | Energy (meV/atom) | Largest shift (Å) |
| --- | --- | --- | --- | --- | --- | --- | --- | --- |
| +xx | 1.816 | 0.497 | 0.308 | 0.000 | 0.046 | 0.000 | 0.456 | 0.031 |
| −xx | −1.857 | −0.521 | −0.324 | 0.000 | −0.053 | 0.000 | 0.463 | 0.031 |
| +yy | 0.502 | 1.179 | 0.254 | 0.000 | 0.021 | 0.000 | 0.298 | 0.013 |
| −yy | −0.516 | −1.217 | −0.265 | 0.000 | −0.022 | 0.000 | 0.304 | 0.013 |
| +zz | 0.311 | 0.252 | 0.353 | 0.000 | 0.024 | 0.000 | 0.089 | 0.018 |
| −zz | −0.320 | −0.268 | −0.381 | 0.000 | −0.023 | 0.000 | 0.096 | 0.018 |
| +yz | 0.000 | −0.003 | −0.004 | 0.231 | 0.000 | 0.006 | 0.059 | 0.011 |
| −yz | 0.000 | −0.003 | −0.004 | −0.231 | 0.000 | −0.006 | 0.059 | 0.011 |
| +xz | 0.052 | 0.022 | 0.024 | 0.000 | 0.218 | 0.000 | 0.056 | 0.011 |
| −xz | −0.046 | −0.021 | −0.023 | 0.000 | −0.217 | 0.000 | 0.056 | 0.011 |
| +xy | 0.003 | 0.000 | 0.000 | 0.006 | 0.001 | 0.170 | 0.044 | 0.011 |
| −xy | 0.002 | 0.000 | 0.000 | −0.006 | 0.001 | −0.170 | 0.044 | 0.011 |

Each column of the stiffness is the difference between two such stresses over 0.012. So C₁₁ = (1.816 − (−1.857))/0.012 = 306.0 GPa. Making the matrix symmetric and giving it the relaxed structure's symmetry changes no entry by more than 0.1 GPa.

| C (GPa) | xx | yy | zz | yz | xz | xy |
| --- | --- | --- | --- | --- | --- | --- |
| xx | 306.0 | 84.8 | 52.6 | 0.0 | 8.2 | 0.0 |
| yy | 84.8 | 199.7 | 43.3 | 0.0 | 3.6 | 0.0 |
| zz | 52.6 | 43.3 | 61.2 | 0.0 | 4.0 | 0.0 |
| yz | 0.0 | 0.0 | 0.0 | 38.6 | 0.0 | 1.1 |
| xz | 8.2 | 3.6 | 4.0 | 0.0 | 36.2 | 0.0 |
| xy | 0.0 | 0.0 | 0.0 | 1.1 | 0.0 | 28.3 |

Its least eigenvalue is 28.2 GPa, so it resists every strain. Its inverse is the compliance S, and one over the sum of S's upper left nine entries is the static bulk modulus under even pressure, 58.9 GPa.

#### Grüneisen parameters

The force constants were calculated again in each of the twelve strained cells. A mode with eigenvector e and angular frequency ω then has γᵢ = −⟨e|∂D/∂εᵢ|e⟩/(2ω²) = −∂ln ω/∂εᵢ, where D is the dynamical matrix, and its volume parameter is the mean of γ along x, y and z. The optical modes at Γ are these. Each tensor is given the relaxed structure's symmetry, since a supercell can have less. Modes within 0.005 THz share their mean. No separate long-range electric term is added to the phonons, so the splitting of longitudinal from transverse optical modes is missing at Γ and rough near it.

| Mode | THz | Mostly | γ xx | γ yy | γ zz | γ volume |
| --- | --- | --- | --- | --- | --- | --- |
| 4 | 0.98 | Ta 62% | −5.69 | 0.10 | −0.51 | −2.03 |
| 5 | 1.09 | Au 86% | 1.22 | 0.05 | 0.40 | 0.56 |
| 6 | 1.17 | Ta 57% | −5.15 | −1.47 | −0.97 | −2.53 |
| 7 | 1.35 | Au 94% | 0.62 | 0.27 | 0.14 | 0.34 |
| 8 | 1.73 | Au 90% | −0.78 | −0.94 | 4.42 | 0.90 |
| 9 | 1.75 | Au 67% | 1.91 | 0.27 | 0.84 | 1.01 |
| 10 | 1.83 | Au 96% | 0.25 | −0.41 | 3.79 | 1.21 |
| 11 | 2.09 | Au 89% | 0.37 | 0.07 | 4.03 | 1.49 |
| 12 | 2.10 | Au 93% | 0.24 | 0.49 | 3.68 | 1.47 |
| 13 | 2.11 | Au 89% | 0.24 | 0.49 | 3.68 | 1.47 |
| 14 | 2.15 | Au 54% | 0.87 | 0.66 | 1.06 | 0.86 |
| 15 | 2.19 | Au 96% | −0.11 | 0.78 | 3.85 | 1.50 |
| 16 | 2.42 | Au 70% | 0.81 | −0.11 | 0.88 | 0.53 |
| 17 | 2.69 | Au 51% | 0.18 | −0.16 | 0.45 | 0.15 |
| 18 | 2.78 | Au 76% | −0.04 | −0.79 | 0.05 | −0.26 |
| 19 | 2.87 | Au 68% | −0.18 | −0.44 | 0.36 | −0.09 |
| 20 | 2.89 | Au 82% | 0.50 | −0.12 | 0.02 | 0.13 |
| 21 | 2.93 | Au 76% | 1.04 | 0.27 | 0.38 | 0.56 |
| 22 | 3.01 | Au 81% | 0.47 | 0.88 | 2.74 | 1.37 |
| 23 | 3.05 | Au 89% | 0.56 | 1.38 | 3.53 | 1.82 |
| 24 | 3.17 | Au 48% | 1.04 | −0.12 | 1.27 | 0.73 |
| 25 | 3.27 | Au 64% | 0.25 | 0.67 | 1.70 | 0.87 |
| 26 | 3.62 | Au 98% | −0.08 | 6.00 | 0.90 | 2.28 |
| 27 | 3.67 | Au 98% | −0.13 | 6.06 | 0.78 | 2.24 |
| 28 | 3.70 | Au 91% | 0.39 | 5.08 | 0.36 | 1.94 |
| 29 | 3.73 | Au 94% | 0.45 | 5.22 | 0.45 | 2.04 |
| 30 | 3.84 | Ta 49% | −0.37 | 0.05 | −0.25 | −0.19 |
| 31 | 4.09 | O 79% | −2.03 | −3.28 | 0.49 | −1.60 |
| 32 | 4.14 | Ta 52% | −0.52 | −0.82 | −0.42 | −0.59 |
| 33 | 4.34 | O 45% | −0.39 | −0.88 | 0.23 | −0.34 |
| 34 | 4.51 | Ta 67% | −0.75 | −1.34 | −0.13 | −0.74 |
| 35 | 4.57 | O 71% | −0.30 | −0.38 | 0.76 | 0.03 |
| 36 | 4.69 | O 75% | −0.74 | −0.51 | 0.84 | −0.13 |
| 37 | 4.90 | O 69% | 0.09 | 0.55 | 0.82 | 0.49 |
| 38 | 4.99 | Ta 38% | −0.85 | −0.46 | −0.10 | −0.47 |
| 39 | 5.02 | O 67% | 0.00 | −1.26 | 0.28 | −0.33 |
| 40 | 5.22 | O 32% | −1.19 | −0.34 | −0.21 | −0.58 |
| 41 | 5.39 | O 73% | −0.06 | −0.32 | 0.32 | −0.02 |
| 42 | 5.53 | V 44% | −0.08 | 0.31 | 0.13 | 0.12 |
| 43 | 5.59 | O 62% | 0.75 | −0.48 | 0.54 | 0.27 |
| 44 | 5.67 | O 86% | −0.49 | −0.82 | 0.57 | −0.25 |
| 45 | 5.78 | O 81% | −0.11 | −0.23 | 0.53 | 0.07 |
| 46 | 5.85 | V 45% | 1.31 | 1.15 | 0.30 | 0.92 |
| 47 | 5.92 | V 51% | 0.64 | 0.18 | 0.33 | 0.38 |
| 48 | 6.10 | V 51% | 0.77 | 0.15 | 0.32 | 0.41 |
| 49 | 6.32 | O 92% | 0.14 | −1.17 | 0.74 | −0.10 |
| 50 | 6.43 | O 99% | 0.59 | −1.12 | 0.27 | −0.09 |
| 51 | 6.51 | V 44% | 1.65 | 1.48 | 0.38 | 1.17 |
| 52 | 6.57 | Ta 61% | 0.44 | 0.72 | −0.07 | 0.36 |
| 53 | 6.88 | O 47% | 1.35 | 0.39 | 0.23 | 0.65 |
| 54 | 7.01 | Ta 65% | 1.18 | 1.50 | 0.74 | 1.14 |
| 55 | 7.41 | V 43% | 1.38 | 1.61 | 0.14 | 1.04 |
| 56 | 7.61 | O 96% | −0.83 | 0.84 | 0.54 | 0.19 |
| 57 | 7.68 | O 94% | −0.08 | −0.34 | 0.24 | −0.06 |
| 58 | 7.86 | O 90% | −0.04 | 0.06 | 0.34 | 0.12 |
| 59 | 7.86 | O 78% | −0.04 | 0.06 | 0.34 | 0.12 |
| 60 | 8.28 | O 88% | −0.53 | 0.33 | −0.14 | −0.11 |
| 61 | 8.44 | O 89% | −1.20 | 0.31 | 0.02 | −0.29 |
| 62 | 8.51 | O 86% | −1.05 | 0.28 | −0.35 | −0.37 |
| 63 | 8.57 | O 93% | −0.72 | 0.99 | 0.55 | 0.27 |
| 64 | 8.61 | O 91% | −0.64 | 0.87 | 0.41 | 0.22 |
| 65 | 9.19 | O 88% | 0.15 | 0.53 | 0.09 | 0.26 |
| 66 | 9.45 | O 88% | −0.47 | 0.45 | −0.25 | −0.09 |
| 67 | 9.50 | O 89% | −0.47 | 0.39 | 0.21 | 0.04 |
| 68 | 9.56 | O 72% | −0.52 | −0.72 | 0.06 | −0.39 |
| 69 | 9.79 | O 68% | −0.58 | −1.11 | −0.07 | −0.59 |
| 70 | 9.94 | O 95% | 0.83 | −0.18 | 0.49 | 0.38 |
| 71 | 10.09 | O 98% | −0.19 | 0.12 | 0.25 | 0.06 |
| 72 | 10.15 | O 80% | 1.20 | 0.29 | 0.32 | 0.61 |
| 73 | 10.41 | O 76% | −0.33 | 0.03 | 0.09 | −0.07 |
| 74 | 10.42 | O 93% | 1.65 | 0.32 | 0.87 | 0.94 |
| 75 | 10.58 | O 76% | −0.02 | 0.06 | 0.23 | 0.09 |
| 76 | 10.58 | O 93% | −0.02 | 0.06 | 0.23 | 0.09 |
| 77 | 10.95 | O 89% | 1.55 | 0.33 | 0.91 | 0.93 |
| 78 | 11.16 | O 89% | 1.37 | 0.28 | 0.61 | 0.75 |
| 79 | 11.39 | O 92% | 0.78 | −0.08 | 0.72 | 0.47 |
| 80 | 11.50 | O 89% | 1.20 | −0.16 | 0.46 | 0.50 |
| 81 | 11.80 | O 89% | 0.83 | 0.27 | 0.85 | 0.65 |
| 82 | 12.15 | O 80% | 0.93 | 0.43 | 0.22 | 0.52 |
| 83 | 12.19 | O 79% | 1.86 | 0.55 | 0.75 | 1.05 |
| 84 | 12.85 | O 89% | 0.80 | 0.42 | 0.31 | 0.51 |
| 85 | 13.92 | O 95% | 1.54 | −0.37 | 0.16 | 0.44 |
| 86 | 14.11 | O 99% | 4.27 | 0.28 | 0.14 | 1.56 |
| 87 | 14.18 | O 98% | 4.24 | 0.35 | 0.17 | 1.59 |
| 88 | 14.82 | O 92% | 3.05 | 0.29 | 0.20 | 1.18 |
| 89 | 15.11 | O 88% | 2.50 | 0.42 | 0.54 | 1.16 |
| 90 | 15.36 | O 88% | 1.35 | −0.07 | 0.34 | 0.54 |
| 91 | 15.56 | O 96% | 3.11 | 0.90 | 0.28 | 1.43 |
| 92 | 15.73 | O 94% | 3.08 | 1.04 | 0.40 | 1.51 |
| 93 | 15.81 | O 95% | 3.36 | 0.68 | 0.34 | 1.46 |
| 94 | 15.90 | O 95% | 3.34 | 0.73 | 0.31 | 1.46 |
| 95 | 16.08 | O 94% | 2.91 | 1.19 | 0.19 | 1.43 |
| 96 | 16.73 | O 94% | 2.77 | 0.89 | 0.25 | 1.30 |
| 97 | 17.97 | O 89% | 1.95 | 1.68 | 0.32 | 1.31 |
| 98 | 18.32 | O 90% | 2.27 | 1.74 | 0.75 | 1.58 |
| 99 | 19.48 | O 70% | 0.60 | 0.75 | 0.29 | 0.55 |
| 100 | 19.77 | O 71% | 0.96 | 0.86 | 0.32 | 0.71 |
| 101 | 19.86 | O 76% | 0.87 | 1.11 | 0.34 | 0.77 |
| 102 | 20.09 | O 77% | 1.19 | 1.23 | 0.47 | 0.96 |
| 103 | 20.81 | O 84% | 0.73 | 1.38 | 0.22 | 0.78 |
| 104 | 20.95 | O 85% | 0.34 | 1.18 | 0.10 | 0.54 |
| 105 | 21.93 | O 85% | 0.43 | 1.22 | 0.15 | 0.60 |
| 106 | 21.94 | O 85% | 0.38 | 1.16 | 0.18 | 0.57 |
| 107 | 24.07 | O 94% | 1.23 | 0.52 | −0.04 | 0.57 |
| 108 | 24.55 | O 85% | 1.14 | 0.68 | 0.02 | 0.61 |
| 109 | 25.01 | O 79% | 1.08 | 0.35 | −0.04 | 0.46 |
| 110 | 25.26 | O 77% | 0.90 | 0.25 | −0.10 | 0.35 |
| 111 | 25.35 | O 71% | 0.71 | 0.31 | −0.04 | 0.33 |
| 112 | 25.71 | O 83% | 0.55 | 0.04 | −0.11 | 0.16 |
| 113 | 25.78 | O 87% | 0.69 | 0.19 | −0.07 | 0.27 |
| 114 | 26.09 | O 85% | 0.27 | 0.00 | −0.18 | 0.03 |
| 115 | 26.18 | O 85% | 0.37 | 0.05 | −0.21 | 0.07 |
| 116 | 28.00 | O 89% | 0.82 | −0.01 | −0.19 | 0.21 |
| 117 | 28.77 | O 85% | 0.79 | 0.12 | −0.05 | 0.28 |
| 118 | 28.85 | O 86% | 0.75 | 0.18 | −0.06 | 0.29 |
| 119 | 29.55 | O 93% | 0.92 | 0.58 | 0.06 | 0.52 |
| 120 | 30.34 | O 87% | 0.79 | 0.72 | 0.14 | 0.55 |

Over the whole mesh, with the branches numbered by frequency at each wave vector:

| Branch | Range (THz) | Mean γ | Its standard deviation | Heat capacity at 300 K (k) | Mostly |
| --- | --- | --- | --- | --- | --- |
| 1 | 0.15 to 1.64 | 1.69 | 1.71 | 0.997 | Au 62% |
| 2 | 0.31 to 1.73 | 1.07 | 0.56 | 0.996 | Au 67% |
| 3 | 0.52 to 1.79 | 1.02 | 0.52 | 0.996 | Au 71% |
| 4 | 0.77 to 1.84 | 1.03 | 0.53 | 0.995 | Au 68% |
| 5 | 1.00 to 1.90 | 0.97 | 0.53 | 0.994 | Au 65% |
| 6 | 1.24 to 2.00 | 0.91 | 0.52 | 0.993 | Au 67% |
| 7 | 1.40 to 2.13 | 0.99 | 0.46 | 0.993 | Au 70% |
| 8 | 1.72 to 2.21 | 1.07 | 0.40 | 0.992 | Au 74% |
| 9 | 1.76 to 2.33 | 1.06 | 0.29 | 0.991 | Au 73% |
| 10 | 1.83 to 2.42 | 1.17 | 0.32 | 0.991 | Au 77% |
| 11 | 1.90 to 2.46 | 1.14 | 0.33 | 0.990 | Au 78% |
| 12 | 1.94 to 2.52 | 1.16 | 0.33 | 0.990 | Au 78% |
| 13 | 2.06 to 2.57 | 1.15 | 0.40 | 0.989 | Au 74% |
| 14 | 2.13 to 2.65 | 1.14 | 0.39 | 0.988 | Au 73% |
| 15 | 2.15 to 2.69 | 1.03 | 0.43 | 0.988 | Au 70% |
| 16 | 2.27 to 2.72 | 0.90 | 0.44 | 0.987 | Au 66% |
| 17 | 2.38 to 2.76 | 0.80 | 0.43 | 0.986 | Au 65% |
| 18 | 2.44 to 2.84 | 0.72 | 0.58 | 0.985 | Au 68% |
| 19 | 2.54 to 2.88 | 1.06 | 0.62 | 0.984 | Au 77% |
| 20 | 2.61 to 2.93 | 1.03 | 0.60 | 0.983 | Au 75% |
| 21 | 2.76 to 2.96 | 0.88 | 0.55 | 0.983 | Au 75% |
| 22 | 2.85 to 3.04 | 0.83 | 0.49 | 0.982 | Au 72% |
| 23 | 2.91 to 3.09 | 0.85 | 0.53 | 0.981 | Au 67% |
| 24 | 2.94 to 3.24 | 0.66 | 0.46 | 0.980 | Au 56% |
| 25 | 3.04 to 3.40 | 0.86 | 0.63 | 0.978 | Au 60% |
| 26 | 3.07 to 3.72 | 1.85 | 0.58 | 0.975 | Au 89% |
| 27 | 3.13 to 3.75 | 1.71 | 0.60 | 0.975 | Au 84% |
| 28 | 3.16 to 3.77 | 1.82 | 0.55 | 0.974 | Au 87% |
| 29 | 3.25 to 3.79 | 1.46 | 0.90 | 0.974 | Au 77% |
| 30 | 3.47 to 3.86 | 0.13 | 0.83 | 0.972 | Au 43% |
| 31 | 3.76 to 4.18 | −0.71 | 0.20 | 0.967 | Ta 40% |
| 32 | 4.14 to 4.38 | −0.47 | 0.19 | 0.962 | Ta 38% |
| 33 | 4.37 to 4.70 | −0.38 | 0.31 | 0.957 | O 39% |
| 34 | 4.44 to 4.86 | −0.32 | 0.33 | 0.955 | O 44% |
| 35 | 4.55 to 5.05 | −0.31 | 0.25 | 0.952 | O 49% |
| 36 | 4.68 to 5.13 | −0.25 | 0.18 | 0.949 | O 47% |
| 37 | 4.85 to 5.48 | 0.06 | 0.33 | 0.945 | O 53% |
| 38 | 4.95 to 5.56 | 0.16 | 0.33 | 0.943 | O 54% |
| 39 | 5.05 to 5.68 | 0.25 | 0.35 | 0.941 | O 62% |
| 40 | 5.15 to 5.78 | 0.18 | 0.35 | 0.939 | O 60% |
| 41 | 5.34 to 5.84 | 0.16 | 0.21 | 0.936 | O 59% |
| 42 | 5.44 to 5.89 | 0.24 | 0.25 | 0.934 | O 58% |
| 43 | 5.59 to 6.02 | 0.40 | 0.21 | 0.932 | O 56% |
| 44 | 5.65 to 6.12 | 0.36 | 0.19 | 0.930 | O 58% |
| 45 | 5.82 to 6.18 | 0.35 | 0.18 | 0.927 | O 58% |
| 46 | 5.88 to 6.28 | 0.42 | 0.13 | 0.924 | O 58% |
| 47 | 5.92 to 6.38 | 0.51 | 0.15 | 0.922 | O 55% |
| 48 | 6.03 to 6.48 | 0.50 | 0.12 | 0.920 | O 51% |
| 49 | 6.08 to 6.59 | 0.33 | 0.31 | 0.917 | O 65% |
| 50 | 6.36 to 6.76 | 0.45 | 0.27 | 0.913 | O 64% |
| 51 | 6.48 to 6.93 | 0.24 | 0.28 | 0.910 | O 75% |
| 52 | 6.60 to 7.05 | 0.27 | 0.20 | 0.905 | O 56% |
| 53 | 6.76 to 7.16 | 0.43 | 0.21 | 0.902 | O 48% |
| 54 | 6.98 to 7.30 | 0.52 | 0.29 | 0.898 | O 55% |
| 55 | 7.19 to 7.58 | 0.44 | 0.34 | 0.892 | O 60% |
| 56 | 7.22 to 7.67 | 0.12 | 0.17 | 0.888 | O 81% |
| 57 | 7.32 to 7.93 | 0.00 | 0.14 | 0.883 | O 86% |
| 58 | 7.49 to 7.99 | −0.01 | 0.11 | 0.881 | O 88% |
| 59 | 7.86 to 8.11 | 0.10 | 0.15 | 0.875 | O 84% |
| 60 | 7.92 to 8.28 | 0.10 | 0.20 | 0.872 | O 89% |
| 61 | 8.11 to 8.42 | −0.02 | 0.10 | 0.867 | O 87% |
| 62 | 8.20 to 8.52 | −0.04 | 0.10 | 0.863 | O 85% |
| 63 | 8.29 to 8.71 | −0.05 | 0.13 | 0.859 | O 87% |
| 64 | 8.41 to 9.02 | 0.03 | 0.15 | 0.854 | O 89% |
| 65 | 8.51 to 9.18 | 0.12 | 0.10 | 0.849 | O 89% |
| 66 | 8.68 to 9.44 | 0.08 | 0.15 | 0.844 | O 90% |
| 67 | 8.91 to 9.48 | 0.16 | 0.14 | 0.838 | O 91% |
| 68 | 9.01 to 9.67 | 0.11 | 0.19 | 0.834 | O 90% |
| 69 | 9.33 to 9.83 | 0.09 | 0.14 | 0.825 | O 85% |
| 70 | 9.59 to 10.05 | −0.12 | 0.16 | 0.817 | O 80% |
| 71 | 9.83 to 10.16 | 0.01 | 0.34 | 0.811 | O 80% |
| 72 | 10.01 to 10.32 | 0.06 | 0.29 | 0.806 | O 80% |
| 73 | 10.16 to 10.44 | 0.02 | 0.26 | 0.802 | O 80% |
| 74 | 10.34 to 10.55 | 0.10 | 0.27 | 0.797 | O 80% |
| 75 | 10.50 to 10.86 | 0.40 | 0.21 | 0.789 | O 87% |
| 76 | 10.60 to 10.95 | 0.47 | 0.18 | 0.784 | O 91% |
| 77 | 10.79 to 11.13 | 0.57 | 0.20 | 0.779 | O 90% |
| 78 | 10.96 to 11.19 | 0.58 | 0.21 | 0.774 | O 90% |
| 79 | 11.10 to 11.41 | 0.69 | 0.17 | 0.768 | O 89% |
| 80 | 11.41 to 11.57 | 0.68 | 0.13 | 0.760 | O 85% |
| 81 | 11.70 to 11.88 | 0.60 | 0.02 | 0.750 | O 85% |
| 82 | 12.15 to 12.27 | 0.73 | 0.14 | 0.735 | O 80% |
| 83 | 12.21 to 12.50 | 0.67 | 0.17 | 0.728 | O 82% |
| 84 | 12.61 to 13.01 | 0.58 | 0.07 | 0.713 | O 86% |
| 85 | 13.81 to 13.98 | 0.64 | 0.34 | 0.673 | O 95% |
| 86 | 13.91 to 14.17 | 1.40 | 0.33 | 0.669 | O 97% |
| 87 | 14.14 to 14.33 | 1.56 | 0.03 | 0.661 | O 98% |
| 88 | 14.35 to 14.82 | 1.39 | 0.09 | 0.648 | O 97% |
| 89 | 14.50 to 15.11 | 1.35 | 0.10 | 0.640 | O 95% |
| 90 | 14.89 to 15.36 | 1.23 | 0.14 | 0.631 | O 91% |
| 91 | 15.14 to 15.50 | 1.10 | 0.18 | 0.623 | O 88% |
| 92 | 15.31 to 15.69 | 0.72 | 0.30 | 0.618 | O 89% |
| 93 | 15.57 to 15.82 | 1.48 | 0.02 | 0.606 | O 94% |
| 94 | 15.87 to 15.97 | 1.48 | 0.02 | 0.598 | O 95% |
| 95 | 15.95 to 16.52 | 1.46 | 0.03 | 0.593 | O 94% |
| 96 | 16.11 to 16.67 | 1.44 | 0.03 | 0.586 | O 94% |
| 97 | 18.00 to 19.76 | 0.92 | 0.27 | 0.481 | O 83% |
| 98 | 18.44 to 19.85 | 1.05 | 0.31 | 0.475 | O 84% |
| 99 | 19.47 to 19.96 | 0.81 | 0.19 | 0.464 | O 78% |
| 100 | 19.76 to 20.00 | 0.91 | 0.17 | 0.458 | O 77% |
| 101 | 19.87 to 20.99 | 0.67 | 0.07 | 0.441 | O 78% |
| 102 | 20.05 to 21.10 | 0.68 | 0.18 | 0.435 | O 79% |
| 103 | 20.85 to 21.17 | 0.56 | 0.04 | 0.420 | O 85% |
| 104 | 20.95 to 21.42 | 0.62 | 0.07 | 0.415 | O 84% |
| 105 | 21.88 to 23.43 | 0.66 | 0.05 | 0.371 | O 88% |
| 106 | 21.99 to 23.77 | 0.68 | 0.07 | 0.361 | O 89% |
| 107 | 23.57 to 24.43 | 0.58 | 0.05 | 0.331 | O 91% |
| 108 | 24.02 to 24.59 | 0.63 | 0.09 | 0.320 | O 89% |
| 109 | 24.95 to 25.13 | 0.46 | 0.02 | 0.303 | O 77% |
| 110 | 25.26 to 25.62 | 0.43 | 0.08 | 0.293 | O 75% |
| 111 | 25.36 to 25.75 | 0.36 | 0.09 | 0.290 | O 75% |
| 112 | 25.53 to 25.83 | 0.35 | 0.11 | 0.287 | O 79% |
| 113 | 25.71 to 26.10 | 0.18 | 0.05 | 0.282 | O 82% |
| 114 | 25.79 to 26.18 | 0.20 | 0.08 | 0.279 | O 83% |
| 115 | 26.05 to 27.04 | 0.06 | 0.05 | 0.271 | O 82% |
| 116 | 26.15 to 27.91 | 0.11 | 0.07 | 0.266 | O 82% |
| 117 | 28.41 to 28.92 | 0.31 | 0.03 | 0.219 | O 87% |
| 118 | 28.58 to 29.10 | 0.34 | 0.06 | 0.216 | O 89% |
| 119 | 28.91 to 29.74 | 0.46 | 0.02 | 0.208 | O 92% |
| 120 | 29.16 to 30.28 | 0.55 | 0.04 | 0.201 | O 93% |

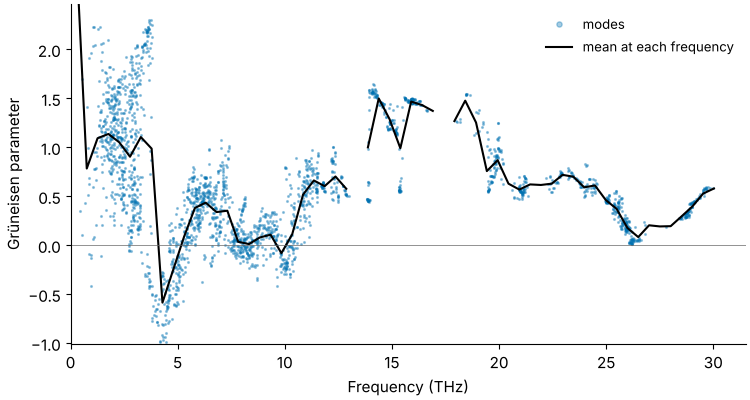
The volume Grüneisen parameters of 2,500 modes of S6 picked at random from the mesh, of which 7 lie outside the plot. A positive one softens as the crystal swells. Modes with a negative one hold 17.3% of the heat capacity at 300 K.

#### Expansion to first order

Warming at a fixed cell builds up a thermal pressure, positive in compression, whose slope with temperature is Σ c·γᵢ/V over the modes, where c is a mode's heat capacity. Letting the cell yield turns that into α = S·Σ c·γ/V. At 300 K, Cv = 2.3032 k per atom and V = 13.354 Å³ per atom, so Cv/V = 2.3812 MPa/K.

| Direction | γ, weighted by heat capacity | Thermal pressure's slope (MPa/K) | α (10⁻⁶/K) |
| --- | --- | --- | --- |
| xx | 0.455 | 1.083 | −1.66 |
| yy | 0.630 | 1.501 | 2.47 |
| zz | 0.693 | 1.650 | 26.88 |
| yz | 0.000 | 0.000 | 0.00 |
| xz | −0.019 | −0.044 | −4.04 |
| xy | 0.000 | 0.000 | 0.00 |

The first three add up to a volume coefficient of 27.7×10⁻⁶/K, and the shears are engineering strains. The tensor's principal values are −1.8, 2.5, 27.0×10⁻⁶/K. Zero-point motion alone swells the static cell by 0.38% in volume. The heat capacity at constant pressure adds T·V·α·C·α, which is 0.0135 k per atom at 300 K.

| T (K) | γ = αBV/Cv | α along a (10⁻⁶/K) | along b | along c | α volume | Volume over the static one (%) | Cp (J/(K mol of atoms)) |
| --- | --- | --- | --- | --- | --- | --- | --- |
| 30 | 1.753 | −1.51 | 0.09 | 9.76 | 8.29 | 0.389 | 2.241 |
| 40 | 1.577 | −2.16 | 0.42 | 13.62 | 11.81 | 0.400 | 3.548 |
| 50 | 1.429 | −2.67 | 0.75 | 16.40 | 14.39 | 0.413 | 4.775 |
| 75 | 1.164 | −3.45 | 1.37 | 20.61 | 18.43 | 0.454 | 7.512 |
| 100 | 1.007 | −3.73 | 1.69 | 22.99 | 20.83 | 0.504 | 9.821 |
| 125 | 0.910 | −3.69 | 1.85 | 24.48 | 22.52 | 0.558 | 11.750 |
| 150 | 0.846 | −3.46 | 1.95 | 25.44 | 23.81 | 0.616 | 13.368 |
| 200 | 0.766 | −2.81 | 2.12 | 26.46 | 25.64 | 0.740 | 15.917 |
| 250 | 0.718 | −2.18 | 2.30 | 26.85 | 26.86 | 0.871 | 17.819 |
| 300 | 0.685 | −1.65 | 2.47 | 26.98 | 27.69 | 1.008 | 19.262 |
| 350 | 0.662 | −1.23 | 2.62 | 26.99 | 28.28 | 1.148 | 20.367 |
| 400 | 0.645 | −0.91 | 2.74 | 26.96 | 28.70 | 1.290 | 21.221 |
| 450 | 0.633 | −0.65 | 2.85 | 26.91 | 29.01 | 1.435 | 21.888 |
| 500 | 0.623 | −0.45 | 2.93 | 26.85 | 29.24 | 1.580 | 22.417 |
| 600 | 0.610 | −0.16 | 3.05 | 26.76 | 29.57 | 1.874 | 23.188 |
| 700 | 0.602 | 0.03 | 3.13 | 26.69 | 29.77 | 2.171 | 23.712 |
| 800 | 0.596 | 0.16 | 3.19 | 26.64 | 29.91 | 2.470 | 24.086 |
| 900 | 0.593 | 0.25 | 3.23 | 26.60 | 30.00 | 2.769 | 24.366 |
| 1000 | 0.590 | 0.32 | 3.26 | 26.57 | 30.07 | 3.070 | 24.584 |

Under 30 K the mesh is too coarse for the few modes that count.

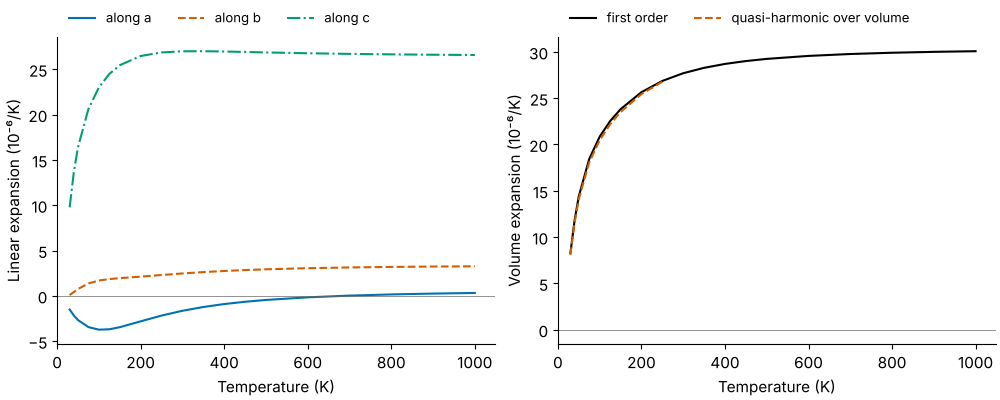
The coefficients of thermal expansion of S6, along the conventional cell's axes to first order (left) and of its volume (right). The quasi-harmonic curve ends where its least free energy leaves the volumes in the fit, or at 1,000 K.

#### The quasi-harmonic approximation over volume

At each of these volumes the cell's shape and the atoms were relaxed in the static potential, and the phonons were calculated again. Energies are in meV per atom, the static one being measured from the static minimum.

| Change (%) | Volume (Å³/atom) | Static energy | Static pressure (GPa) | Lowest mode (THz) | Mean (THz) | Phonons' free energy at 0 K | 300 K | 600 K | 900 K | In the fit |
| --- | --- | --- | --- | --- | --- | --- | --- | --- | --- | --- |
| −3.5 | 12.887 | 3.42 | 2.494 | 0.23 | 10.640 | 66.00 | 30.34 | −66.49 | −199.94 | yes |
| −2.0 | 13.087 | 1.06 | 1.317 | 0.22 | 10.583 | 65.65 | 29.52 | −67.98 | −202.13 | yes |
| −1.0 | 13.221 | 0.26 | 0.623 | 0.20 | 10.549 | 65.44 | 29.01 | −68.91 | −203.50 | yes |
| 0.0 | 13.354 | 0.00 | 0.000 | 0.15 | 10.518 | 65.25 | 28.51 | −69.85 | −204.89 | yes |
| 1.0 | 13.488 | 0.24 | −0.556 | 0.09 | 10.489 | 65.07 | 28.03 | −70.72 | −206.18 | yes |
| 2.0 | 13.621 | 0.91 | −1.048 | 0.06i | 10.463 | 64.91 | 27.57 | −71.59 | −207.46 | no |
| 3.5 | 13.822 | 2.63 | −1.680 | 0.16i | 10.428 | 64.69 | 26.92 | −72.82 | −209.28 | no |
| 5.0 | 14.022 | 5.06 | −2.199 | 0.20i | 10.398 | 64.51 | 26.35 | −73.90 | −210.89 | no |
| 7.0 | 14.289 | 9.21 | −2.745 | 0.26i | 10.366 | 64.30 | 25.67 | −75.19 | −212.80 | no |
| 9.5 | 14.623 | 15.48 | −3.249 | 0.34i | 10.332 | 64.10 | 24.98 | −76.52 | −214.78 | no |

Modes that are imaginary or under 0.1 THz are left out of the sums, and take their entropy with them. So the fit uses the longest run of volumes round the static one in which a real lowest mode keeps a third of its frequency, the share that is left out changes by under 0.05%, the cell relaxed, and the results lie on smooth curves.

The static energy is fitted by a third-order Birch–Murnaghan curve, which gives the calculated pressures within 0.01 GPa, and the phonons' free energy by a parabola, which misses it at 300 K by at most 0.007 meV per atom. Their sum F is least at the equilibrium volume. There B = V·∂²F/∂V², α = (∂s/∂V)/B with s the entropy, and Cp = Cv + T·V·B·α².

| T (K) | Volume (Å³/atom) | B (GPa) | α volume (10⁻⁶/K) | The same to first order | Cp (J/(K mol of atoms)) |
| --- | --- | --- | --- | --- | --- |
| 0 | 13.4043 | 58.9 | 0.0 | 0.0 | 0.000 |
| 50 | 13.4085 | 58.7 | 14.1 | 14.4 | 4.794 |
| 75 | 13.4139 | 58.4 | 18.1 | 18.4 | 7.527 |
| 100 | 13.4204 | 58.1 | 20.5 | 20.8 | 9.834 |
| 125 | 13.4276 | 57.9 | 22.2 | 22.5 | 11.762 |
| 150 | 13.4353 | 57.6 | 23.5 | 23.8 | 13.380 |
| 200 | 13.4518 | 57.0 | 25.4 | 25.6 | 15.929 |
| 250 | 13.4694 | 56.5 | 26.8 | 26.9 | 17.830 |

By 300 K the least free energy has left the volumes in the fit, and no value is given.

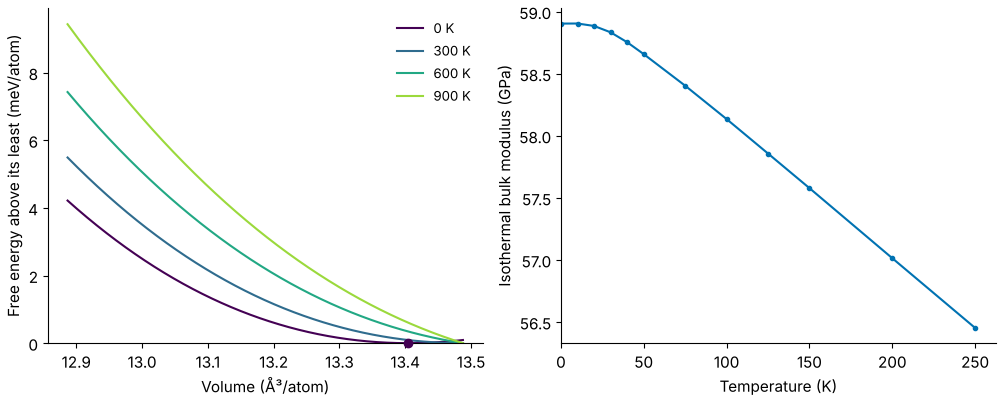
The fitted quasi-harmonic free energy of S6 against volume, each curve measured from its own lowest value, with a dot on each minimum that lies inside the range (left). The bulk modulus is the curvature at the minimum (right).

#### Error bars

The first-order calculation was repeated with a supercell of 1440 atoms, a mesh of 8×8×2 and strains of ±1.0%. Its lowest mode is 0.35 THz. At 300 K the two runs give the following.

| Run | α along a (10⁻⁶/K) | along b | along c | α volume | γ = αBV/Cv | Static B (GPa) | Cp (J/(K mol of atoms)) | Entropy (J/(K mol of atoms)) |
| --- | --- | --- | --- | --- | --- | --- | --- | --- |
| Main | −1.65 | 2.47 | 26.98 | 27.69 | 0.68 | 58.89 | 19.26 | 23.63 |
| Repeated | −1.64 | 2.51 | 26.77 | 27.55 | 0.68 | 59.00 | 19.26 | 23.63 |

The route over volume ends at 250 K, so the two theories' difference there is carried to 300 K in proportion to the temperature.

| Value | Source | Arithmetic | Change |
| --- | --- | --- | --- |
| Volume expansion, first order (10⁻⁶/K) | supercell, mesh and strain | 27.55 − 27.69 | −0.14 |
| Volume expansion, first order (10⁻⁶/K) | the two theories | (26.77 − 26.86) × 300/250 | −0.11 |
| Grüneisen parameter, αBV/Cv | supercell, mesh and strain | 0.68 − 0.68 | 0.00 |
| Grüneisen parameter, αBV/Cv | the two theories | −0.11 × 0.0247, which is BV/Cv in 10⁶ K | 0.00 |
| Cp (J/(K mol of atoms)) | supercell, mesh and strain | 19.26 − 19.26 | 0.00 |
| Cp (J/(K mol of atoms)) | the expansion's bar | 2 × 0.18/31.29 × 0.11, which is Cp − Cv; 31.29 is the sum of the principal expansions without their signs | 0.00 |
| Vibrational entropy (J/(K mol of atoms)) | supercell, mesh and strain | 23.63 − 23.63 | 0.00 |
| Static bulk modulus (GPa) | supercell, mesh and strain | 59.00 − 58.89 | 0.11 |

A value's bar is the root of the sum of the squares of its changes, and at least one in the last place that is printed.

### The polymorph's values

| At 300 K | Value | Error bar | The bar covers |
| --- | --- | --- | --- |
| Volume expansion, first order (10⁻⁶/K) | 27.7 | ±0.2 | supercell, mesh and strain; the two theories |
| Grüneisen parameter, αBV/Cv | 0.68 | ±0.01 | supercell, mesh and strain; the two theories |
| Cp (J/(K mol of atoms)) | 19.26 | ±0.01 | supercell, mesh and strain; the expansion's bar |
| Vibrational entropy (J/(K mol of atoms)) | 23.63 | ±0.01 | supercell, mesh and strain |
| Static bulk modulus (GPa) | 58.9 | ±0.1 | supercell, mesh and strain |
| Cp (J/(g K)) | 0.267 | ±0.001 | supercell, mesh and strain; the expansion's bar |
| Debye temperature of the hot limit, from the mean square frequency (K) | 816 | not calculated | nothing |

The linear expansion of S6 at 300 K, to first order and in 10⁻⁶/K, is:

| Run | Along a | Along b | Along c | Least principal value | Middle | Greatest |
| --- | --- | --- | --- | --- | --- | --- |
| Main | −1.6 | 2.5 | 27.0 | −1.8 | 2.5 | 27.0 |
| Repeated with other settings | −1.6 | 2.5 | 26.8 | −1.8 | 2.5 | 26.8 |

No bar covers anharmonicity beyond the quasi-harmonic level or the functional's error. With the force constants interpolated between the supercell's own wave vectors, S6 has imaginary modes down to 0.09i THz, which are left out of any sum that meets them. At q = (−9/29, −1/29, 4/29) in the conventional cell's reciprocal axes, interpolation gives 0.09i THz, and a supercell that holds that wave vector gives 0.49 THz. So that mode is an artefact of the interpolation. No separate long-range electric term is added to the phonons, so the splitting of longitudinal from transverse optical modes is missing at Γ and rough near it. Values above room temperature assume that the phase survives.

## Inelastic neutron scattering of polymorph S6

The phonons here are calculated in the learned interatomic potential that was used for the structure search.

A neutron that creates a phonon loses that phonon's energy, so the scattering at each momentum transfer Q maps the spectrum. For one mode of angular frequency ω and eigenvector e, the strength is |Σ b·exp(−Q·U·Q/2)·(Q·e)/√m|²·(n + 1)·ħ/(2ω). Σ runs over the primitive cell's N atoms, b is the natural element's coherent scattering length in pymatgen's table, U the atom's mean square displacement, m its mass and n the mode's occupation. The dynamical matrix is taken at Q with the atoms' positions in its phases, so e already holds the phase factor through which the atoms interfere. S(Q, E) is the sum of the strengths in an energy bin, averaged over the directions of Q, and divided by N and by the bin's width. Modes under 0.1 THz are left out.

### Polymorph S6

The phonons are the learned potential's, from a supercell of 2840 atoms. In each of 40 shells of Q, 0.25 1/Å thick, 100 vectors were drawn at random. The table gives S(Q, E) in thousandths of fm² per meV and atom, averaged over ranges of Q in 1/Å. Empty rows are skipped. Below the optical modes the scattering comes from few of the vectors, and is the least sure. Warming fills the low modes, but its thermal factor also weakens every one-phonon line, so the warm spectrum can lie under the cold one at high energies.

| Energy (meV) | 20 K, Q 0 to 2 | 20 K, Q 2 to 4 | 20 K, Q 4 to 6 | 20 K, Q 6 to 8 | 20 K, Q 8 to 10 | 300 K, Q 2 to 10 |
| --- | --- | --- | --- | --- | --- | --- |
| 0.0 to 2.6 | 0.3 | 5.0 | 17.1 | 21.2 | 29.2 | 141.8 |
| 2.6 to 5.2 | 0.6 | 9.9 | 32.4 | 53.4 | 70.5 | 188.0 |
| 5.2 to 7.8 | 1.4 | 22.0 | 62.2 | 120.3 | 180.8 | 294.3 |
| 7.8 to 10.4 | 2.1 | 22.6 | 63.0 | 122.5 | 169.6 | 228.8 |
| 10.4 to 13.0 | 2.2 | 20.8 | 49.6 | 104.9 | 146.4 | 159.9 |
| 13.0 to 15.6 | 1.7 | 9.5 | 24.5 | 46.9 | 67.2 | 62.9 |
| 15.6 to 18.2 | 0.5 | 6.3 | 17.4 | 31.3 | 44.4 | 36.9 |
| 18.2 to 20.8 | 0.6 | 13.0 | 36.2 | 61.2 | 87.1 | 66.3 |
| 20.8 to 23.4 | 1.1 | 17.6 | 45.5 | 81.3 | 117.8 | 80.0 |
| 23.4 to 26.0 | 1.8 | 19.3 | 50.9 | 88.9 | 131.6 | 83.5 |
| 26.0 to 28.7 | 1.2 | 13.2 | 34.2 | 62.9 | 88.2 | 54.1 |
| 28.7 to 31.3 | 0.9 | 9.7 | 26.2 | 46.6 | 68.1 | 39.3 |
| 31.3 to 33.9 | 1.7 | 15.1 | 36.8 | 70.6 | 102.3 | 55.6 |
| 33.9 to 36.5 | 1.9 | 13.4 | 33.4 | 60.7 | 89.5 | 46.9 |
| 36.5 to 39.1 | 1.6 | 10.3 | 25.7 | 45.8 | 67.4 | 34.1 |
| 39.1 to 41.7 | 1.4 | 7.9 | 20.9 | 35.0 | 54.2 | 26.2 |
| 41.7 to 44.3 | 1.9 | 9.8 | 24.6 | 43.5 | 64.9 | 31.1 |
| 44.3 to 46.9 | 1.7 | 10.2 | 26.6 | 45.8 | 68.4 | 32.5 |
| 46.9 to 49.5 | 0.9 | 4.8 | 11.9 | 21.8 | 32.6 | 14.6 |
| 49.5 to 52.1 | 0.7 | 4.2 | 10.1 | 19.4 | 29.5 | 12.7 |
| 52.1 to 54.7 | 0.4 | 2.0 | 4.9 | 9.7 | 14.2 | 6.1 |
| 54.7 to 57.3 | 0.1 | 0.5 | 1.5 | 1.9 | 2.7 | 1.3 |
| 57.3 to 59.9 | 1.2 | 6.7 | 17.5 | 29.7 | 47.9 | 21.6 |
| 59.9 to 62.5 | 0.9 | 4.7 | 12.3 | 19.7 | 31.1 | 14.1 |
| 62.5 to 65.1 | 1.2 | 5.4 | 13.4 | 24.0 | 37.2 | 16.0 |
| 65.1 to 67.7 | 1.1 | 5.6 | 14.5 | 26.7 | 38.0 | 18.0 |
| 67.7 to 70.3 | 0.1 | 0.4 | 0.8 | 2.0 | 2.7 | 1.2 |
| 72.9 to 75.5 | 0.0 | 0.2 | 0.8 | 1.1 | 1.6 | 0.8 |
| 75.5 to 78.1 | 0.1 | 0.5 | 1.6 | 2.6 | 3.5 | 1.7 |
| 78.1 to 80.7 | 0.1 | 0.9 | 2.3 | 4.7 | 6.4 | 2.8 |
| 80.7 to 83.3 | 0.5 | 4.3 | 10.9 | 20.5 | 29.8 | 13.2 |
| 83.3 to 86.0 | 0.1 | 0.7 | 1.9 | 3.5 | 5.9 | 2.4 |
| 86.0 to 88.6 | 0.6 | 3.2 | 8.2 | 14.8 | 22.7 | 9.7 |
| 88.6 to 91.2 | 0.0 | 0.1 | 0.2 | 0.5 | 1.1 | 0.4 |
| 91.2 to 93.8 | 0.2 | 1.0 | 2.8 | 4.7 | 7.0 | 3.0 |
| 93.8 to 96.4 | 0.1 | 0.7 | 2.0 | 3.5 | 5.7 | 2.3 |
| 96.4 to 99.0 | 0.1 | 0.8 | 2.2 | 4.1 | 6.2 | 2.6 |
| 99.0 to 101.6 | 0.2 | 1.8 | 5.0 | 8.5 | 12.9 | 5.5 |
| 101.6 to 104.2 | 0.1 | 1.0 | 2.5 | 4.7 | 7.0 | 2.9 |
| 104.2 to 106.8 | 0.5 | 3.3 | 7.9 | 14.0 | 21.2 | 8.8 |
| 106.8 to 109.4 | 0.6 | 2.9 | 7.2 | 13.2 | 21.1 | 8.2 |
| 109.4 to 112.0 | 0.1 | 0.6 | 1.6 | 2.6 | 3.5 | 1.5 |
| 112.0 to 114.6 | 0.0 | 0.1 | 0.2 | 0.5 | 0.5 | 0.2 |
| 114.6 to 117.2 | 0.0 | 0.0 | 0.1 | 0.1 | 0.2 | 0.1 |
| 117.2 to 119.8 | 0.4 | 1.7 | 4.6 | 8.3 | 13.5 | 5.3 |
| 119.8 to 122.4 | 0.5 | 1.6 | 4.2 | 7.3 | 10.5 | 4.6 |
| 122.4 to 125.0 | 0.1 | 0.4 | 1.1 | 2.2 | 2.8 | 1.3 |
| 125.0 to 127.6 | 0.0 | 0.0 | 0.0 | 0.1 | 0.2 | 0.1 |

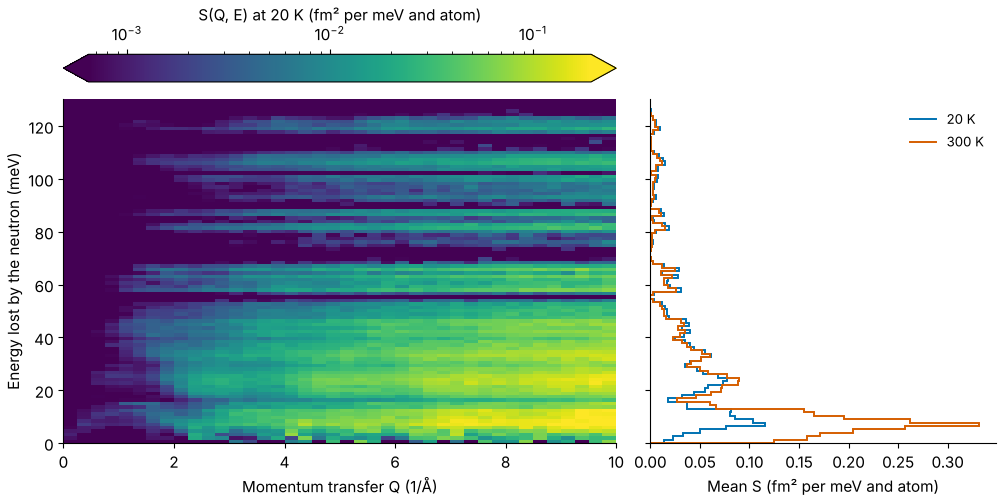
The coherent one-phonon scattering by a powder of S6 at 20 K (left, on a logarithmic scale), and its mean over Q from 2 to 10 1/Å at two temperatures (right). The speckle comes from sampling 100 vectors in each shell of Q.

These are the peaks of the mean spectrum at 20 K. A peak is a bin, 1.30 meV wide, that stands over three combined standard errors above the dip between it and any higher one. The search starts after the first bin that lies wholly above 0.1 THz, and at most the ten highest are listed.

| Energy (meV) | THz | S (fm² per meV and atom) | Standard error of S over ten batches of directions |
| --- | --- | --- | --- |
| 7.2 | 1.73 | 0.1160 | ±0.0027 |
| 24.1 | 5.83 | 0.0769 | ±0.0012 |
| 33.2 | 8.03 | 0.0616 | ±0.0015 |
| 42.3 | 10.23 | 0.0396 | ±0.0010 |
| 44.9 | 10.86 | 0.0391 | ±0.0008 |
| 58.0 | 14.01 | 0.0307 | ±0.0008 |
| 63.2 | 15.27 | 0.0278 | ±0.0007 |
| 65.8 | 15.90 | 0.0289 | ±0.0006 |
| 81.4 | 19.68 | 0.0184 | ±0.0003 |
| 106.1 | 25.66 | 0.0151 | ±0.0002 |

### Limits

The bars cover the sampling alone. Incoherent scattering, absorption, scattering by several phonons and the modes' widths are left out, as is which Q and E an instrument can reach. With the force constants interpolated between the supercell's own wave vectors, S6 has imaginary modes down to 0.09i THz, which are left out of any sum that meets them. At q = (−9/29, −1/29, 4/29) in the conventional cell's reciprocal axes, interpolation gives 0.09i THz, and a supercell that holds that wave vector gives 0.49 THz. So that mode is an artefact of the interpolation. No separate long-range electric term is added to the phonons, so the splitting of longitudinal from transverse optical modes is missing at Γ and rough near it.

## Powder patterns and thermal motion of polymorph S6

DFT here is VASP in r²SCAN+rVV10.

The phonons here are calculated in the learned interatomic potential that was used for the structure search.

A powder pattern is how a laboratory would recognise the phase. The lines' places follow from the cell by Bragg's law, λ = 2d sin θ, and their strengths from the structure factor F = Σ f·exp(−2π² g·U·g)·exp(2πi g·r), summed over the atoms. Here g is the reciprocal vector of length 1/d, r an atom's place, U its tensor of mean square displacements, and f its scattering strength. For X-rays f starts at the atomic number and falls with sin θ/λ, and for neutrons it's a fixed length, which doesn't grow with the atomic number. Both come from standard tables for neutral, natural atoms. The wavelength is set to λ = 1.5406 Å (copper Kα₁) throughout.

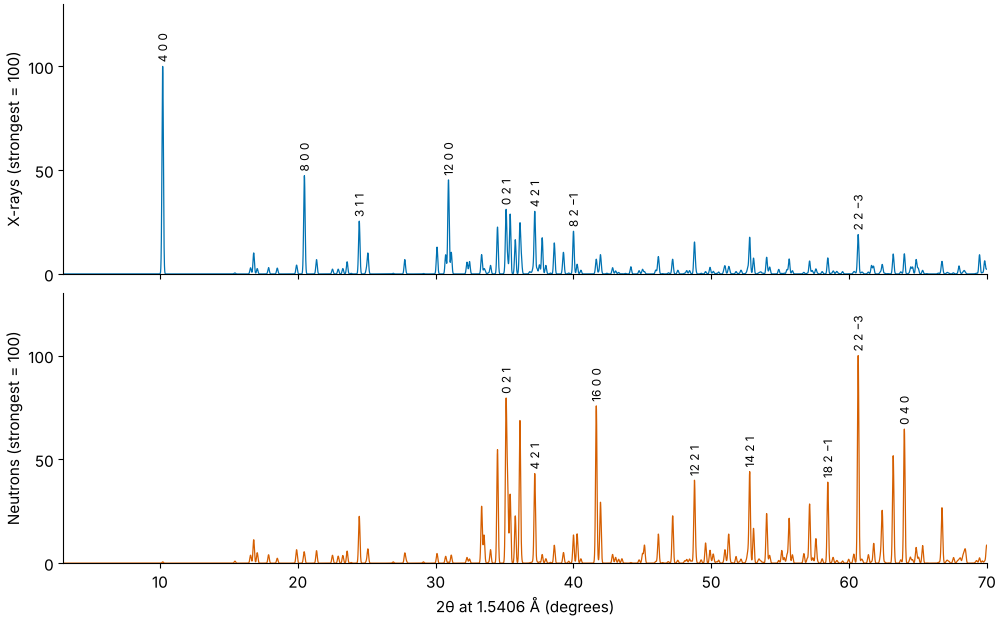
The calculated powder pattern of S6, for X-rays (top) and neutrons (bottom). Lines are given a full width of 0.12°, and some strong peaks are labelled, in the conventional cell of S6, by the reflection that adds the most at their top.

### Polymorph S6

DFT's static cell, in Cm, has a = 34.826, b = 5.805 and c = 5.335 Å, with α = 90.0°, β = 96.3° and γ = 90.0°. The thermal strain comes from the learned potential's phonons in twelve strained cells. To first order it is the elastic compliance times Σ E·γ/V, where E is a mode's energy with its zero-point part, γ its Grüneisen tensor and V the volume. At 300 K that gives 0.11%, 0.14% and 0.75% along a, b and c. The cell then has a = 34.865, b = 5.813 and c = 5.375 Å, with α = 90.0°, β = 96.3° and γ = 90.0°, which is 1.0% larger in volume. The fractional coordinates are left as DFT's.

#### Thermal motion

An atom of mass m has U = Σ E·e·e*/(m·ω²), averaged over the mesh's wave vectors and summed over the branches, where E is a mode's energy with its zero-point part and e the atom's part of its eigenvector. These come from the learned potential's harmonic phonons, on a mesh of 12×10×4. A finite mesh misses a little of the longest waves' motion. At 300 K the distinct sites have the following, in Å², with B = 8π²U for the mean.

| Element and Wyckoff letter | x | y | z | Least U | Middle | Greatest | Mean U | B |
| --- | --- | --- | --- | --- | --- | --- | --- | --- |
| O a | 0.9736 | 0.5000 | 0.6937 | 0.0047 | 0.0116 | 0.0146 | 0.0103 | 0.81 |
| O a | 0.7228 | 0.0000 | 0.8753 | 0.0052 | 0.0113 | 0.0137 | 0.0101 | 0.79 |
| O a | 0.5434 | 0.0000 | 0.1560 | 0.0056 | 0.0103 | 0.0108 | 0.0089 | 0.70 |
| O b | 0.7923 | 0.2495 | 0.8154 | 0.0045 | 0.0099 | 0.0128 | 0.0091 | 0.71 |
| O a | 0.8610 | 0.5000 | 0.7450 | 0.0049 | 0.0115 | 0.0132 | 0.0099 | 0.78 |
| O b | 0.6079 | 0.2535 | 0.3466 | 0.0055 | 0.0070 | 0.0137 | 0.0087 | 0.69 |
| O a | 0.7244 | 0.5000 | 0.9818 | 0.0068 | 0.0103 | 0.0140 | 0.0104 | 0.82 |
| O b | 0.9774 | 0.2543 | 0.2456 | 0.0056 | 0.0069 | 0.0137 | 0.0088 | 0.69 |
| O b | 0.8559 | 0.2528 | 0.1867 | 0.0055 | 0.0065 | 0.0128 | 0.0083 | 0.65 |
| O a | 0.6102 | 0.5000 | 0.8007 | 0.0055 | 0.0119 | 0.0152 | 0.0108 | 0.86 |
| O a | 0.8625 | 0.0000 | 0.6417 | 0.0073 | 0.0111 | 0.0138 | 0.0107 | 0.85 |
| O a | 0.9791 | 0.0000 | 0.7929 | 0.0077 | 0.0100 | 0.0140 | 0.0106 | 0.83 |
| O b | 0.7295 | 0.7525 | 0.4379 | 0.0055 | 0.0064 | 0.0129 | 0.0083 | 0.65 |
| O b | 0.5423 | 0.7504 | 0.6013 | 0.0048 | 0.0097 | 0.0114 | 0.0086 | 0.68 |
| O a | 0.7940 | 0.0000 | 0.3590 | 0.0054 | 0.0095 | 0.0108 | 0.0086 | 0.68 |
| O a | 0.7919 | 0.5000 | 0.2731 | 0.0052 | 0.0090 | 0.0109 | 0.0084 | 0.66 |
| O a | 0.6077 | 0.0000 | 0.8914 | 0.0066 | 0.0102 | 0.0138 | 0.0102 | 0.81 |
| O a | 0.5423 | 0.5000 | 0.1557 | 0.0060 | 0.0103 | 0.0108 | 0.0090 | 0.71 |
| V a | 0.7441 | 0.5000 | 0.2819 | 0.0042 | 0.0052 | 0.0066 | 0.0053 | 0.42 |
| V a | 0.9942 | 0.0000 | 0.1022 | 0.0049 | 0.0056 | 0.0073 | 0.0059 | 0.47 |
| V a | 0.8417 | 0.0000 | 0.3446 | 0.0044 | 0.0052 | 0.0066 | 0.0054 | 0.43 |
| V a | 0.5915 | 0.0000 | 0.1763 | 0.0045 | 0.0056 | 0.0075 | 0.0059 | 0.46 |
| Ta a | 0.5100 | 0.0000 | 0.4763 | 0.0037 | 0.0049 | 0.0074 | 0.0053 | 0.42 |
| Ta a | 0.7614 | 0.0000 | 0.6730 | 0.0039 | 0.0046 | 0.0060 | 0.0048 | 0.38 |
| Ta a | 0.5748 | 0.5000 | 0.5264 | 0.0039 | 0.0049 | 0.0073 | 0.0054 | 0.43 |
| Ta a | 0.8233 | 0.5000 | 0.9543 | 0.0038 | 0.0047 | 0.0059 | 0.0048 | 0.38 |
| Au a | 0.9172 | 0.5000 | 0.7175 | 0.0043 | 0.0068 | 0.0097 | 0.0069 | 0.55 |
| Au a | 0.6657 | 0.0000 | 0.8926 | 0.0051 | 0.0070 | 0.0098 | 0.0073 | 0.58 |
| Au b | 0.6686 | 0.7500 | 0.3977 | 0.0047 | 0.0067 | 0.0095 | 0.0070 | 0.55 |
| Au b | 0.9167 | 0.2528 | 0.2140 | 0.0048 | 0.0066 | 0.0096 | 0.0070 | 0.55 |
| Au a | 0.9208 | 0.0000 | 0.7164 | 0.0067 | 0.0075 | 0.0103 | 0.0082 | 0.64 |
| Au a | 0.6669 | 0.5000 | 0.8983 | 0.0055 | 0.0071 | 0.0098 | 0.0075 | 0.59 |

| T (K) | Mean U of O | Mean U of V | Mean U of Ta | Mean U of Au |
| --- | --- | --- | --- | --- |
| 0 | 0.0034 | 0.0015 | 0.0008 | 0.0011 |
| 100 | 0.0045 | 0.0024 | 0.0019 | 0.0026 |
| 200 | 0.0067 | 0.0039 | 0.0034 | 0.0049 |
| 300 | 0.0092 | 0.0056 | 0.0051 | 0.0072 |
| 400 | 0.0119 | 0.0074 | 0.0067 | 0.0096 |
| 600 | 0.0173 | 0.0109 | 0.0101 | 0.0144 |
| 900 | 0.0256 | 0.0162 | 0.0151 | 0.0215 |

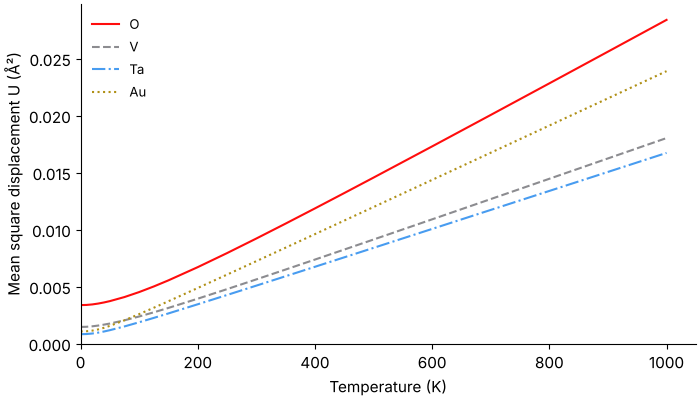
The harmonic mean square displacement along one direction in S6, averaged over directions and over each element's atoms. What remains at 0 K is zero-point motion.

#### The strongest X-ray line, worked through

For 4 0 0, d = 8.6640 Å, so 2θ = 10.20° and sin θ/λ = 0.0577 per Å. Each element's sum is over its atoms in the calculated cell of 40, and holds their phases and thermal factors.

| Element | f (electrons) | Sum, real part | Imaginary part |
| --- | --- | --- | --- |
| O | 7.73 | 3.164 | 5.796 |
| V | 21.98 | 0.642 | 1.195 |
| Ta | 71.39 | 1.354 | 2.446 |
| Au | 77.61 | −3.815 | −7.012 |

Adding f times each sum gives |F| = 339.1 electrons. The line's strength is |F|² times the number of equivalent reflections, 2, times the Lorentz and polarisation factor (1 + cos²2θ)/(sin²θ·cos θ) = 250.0. Neutrons have the same form without the factor 1 + cos²2θ.

#### Lines

From 2θ = 3.1° to 70°, 156 distinct reflections reach 1% of the strongest for X-rays or for neutrons. These are the 150 strongest. Reflections that overlap are listed apart.

| h k l | d (Å) | 2θ (°) | Equivalents | X-ray F (electrons) | X-ray strength (strongest = 100) | Neutron F (fm) | Neutron strength (strongest = 100) |
| --- | --- | --- | --- | --- | --- | --- | --- |
| 4 0 0 | 8.6640 | 10.20 | 2 | 339.1 | 100.0 | 3.8 | 0.6 |
| 0 0 1 | 5.3432 | 16.58 | 2 | 95.4 | 3.0 | 15.0 | 3.9 |
| 2 0 −1 | 5.2710 | 16.81 | 2 | 179.1 | 10.1 | 26.0 | 11.3 |
| 3 1 0 | 5.1928 | 17.06 | 4 | 65.1 | 2.6 | 12.5 | 5.1 |
| 2 0 1 | 4.9556 | 17.88 | 2 | 104.9 | 3.1 | 16.5 | 4.1 |
| 4 0 −1 | 4.7880 | 18.52 | 2 | 104.2 | 2.8 | 13.1 | 2.4 |
| 5 1 0 | 4.4540 | 19.92 | 4 | 98.0 | 4.3 | 16.5 | 6.5 |
| 4 0 1 | 4.3407 | 20.44 | 2 | 97.3 | 2.0 | 15.4 | 2.7 |
| 8 0 0 | 4.3320 | 20.49 | 2 | 467.6 | 45.9 | 17.0 | 3.3 |
| 6 0 −1 | 4.1555 | 21.37 | 2 | 189.4 | 6.9 | 24.0 | 6.0 |
| 1 1 −1 | 3.9446 | 22.52 | 4 | 82.0 | 2.3 | 14.2 | 3.8 |
| 1 1 1 | 3.8740 | 22.94 | 4 | 83.3 | 2.3 | 13.6 | 3.4 |
| 3 1 −1 | 3.8190 | 23.27 | 4 | 90.0 | 2.6 | 14.4 | 3.7 |
| 7 1 0 | 3.7692 | 23.59 | 4 | 136.9 | 5.9 | 18.4 | 5.8 |
| 3 1 1 | 3.6356 | 24.46 | 4 | 296.1 | 25.4 | 37.5 | 22.6 |
| 8 0 −1 | 3.5610 | 24.99 | 2 | 122.5 | 2.1 | 10.7 | 0.9 |
| 5 1 −1 | 3.5461 | 25.09 | 4 | 189.3 | 9.9 | 21.1 | 6.8 |
| 9 1 0 | 3.2103 | 27.77 | 4 | 163.9 | 6.0 | 17.4 | 3.8 |
| 7 1 1 | 2.9658 | 30.11 | 4 | 263.0 | 12.9 | 20.7 | 4.7 |
| 0 2 0 | 2.9066 | 30.74 | 2 | 321.5 | 9.2 | 25.2 | 3.3 |
| 12 0 0 | 2.8880 | 30.94 | 2 | 717.2 | 45.3 | 9.7 | 0.5 |
| 9 1 −1 | 2.8698 | 31.14 | 4 | 244.7 | 10.4 | 19.5 | 3.9 |
| 10 0 1 | 2.7724 | 32.26 | 2 | 163.0 | 2.1 | 15.3 | 1.1 |
| 11 1 0 | 2.7699 | 32.29 | 4 | 152.9 | 3.8 | 13.5 | 1.7 |
| 4 2 0 | 2.7557 | 32.46 | 4 | 194.0 | 6.0 | 14.6 | 2.0 |
| 2 0 −2 | 2.6850 | 33.34 | 2 | 352.2 | 9.3 | 78.2 | 27.5 |
| 0 0 2 | 2.6716 | 33.52 | 2 | 170.4 | 2.1 | 54.9 | 13.4 |
| 12 0 −1 | 2.6656 | 33.59 | 2 | 124.7 | 1.1 | 10.6 | 0.5 |
| 4 0 −2 | 2.6355 | 33.99 | 2 | 239.4 | 4.1 | 38.8 | 6.5 |
| 2 0 2 | 2.5980 | 34.50 | 2 | 568.4 | 22.5 | 114.1 | 54.8 |
| 0 2 1 | 2.5533 | 35.12 | 4 | 477.9 | 30.6 | 96.8 | 76.4 |
| 2 2 −1 | 2.5453 | 35.23 | 4 | 216.8 | 6.2 | 67.5 | 36.9 |
| 6 0 −2 | 2.5327 | 35.41 | 2 | 662.4 | 28.8 | 91.1 | 33.3 |
| 2 2 1 | 2.5072 | 35.79 | 4 | 358.6 | 16.5 | 53.8 | 22.8 |
| 4 2 −1 | 2.4846 | 36.12 | 4 | 433.8 | 23.7 | 94.3 | 68.8 |
| 4 0 2 | 2.4778 | 36.22 | 2 | 340.4 | 7.2 | 20.5 | 1.6 |
| 13 1 0 | 2.4232 | 37.07 | 4 | 116.7 | 1.6 | 8.6 | 0.5 |
| 4 2 1 | 2.4151 | 37.20 | 4 | 502.2 | 29.7 | 76.7 | 43.2 |
| 1 1 2 | 2.4050 | 37.36 | 4 | 147.0 | 2.5 | 10.0 | 0.7 |
| 8 0 −2 | 2.3940 | 37.54 | 2 | 275.9 | 4.4 | 13.2 | 0.6 |
| 6 2 −1 | 2.3818 | 37.74 | 4 | 390.5 | 17.4 | 24.2 | 4.2 |
| 5 1 −2 | 2.3656 | 38.01 | 4 | 177.4 | 3.5 | 17.0 | 2.0 |
| 6 0 2 | 2.3296 | 38.62 | 2 | 516.5 | 14.5 | 34.4 | 4.1 |
| 3 1 2 | 2.3295 | 38.62 | 4 | 65.2 | 0.5 | 25.9 | 4.6 |
| 13 1 −1 | 2.2944 | 39.23 | 4 | 148.1 | 2.3 | 9.3 | 0.6 |
| 6 2 1 | 2.2914 | 39.29 | 4 | 292.6 | 9.0 | 26.8 | 4.8 |
| 8 2 −1 | 2.2517 | 40.01 | 4 | 452.6 | 20.6 | 46.0 | 13.6 |
| 10 0 −2 | 2.2376 | 40.27 | 2 | 307.4 | 4.7 | 66.8 | 14.2 |
| 5 1 2 | 2.2232 | 40.55 | 4 | 135.4 | 1.8 | 18.2 | 2.1 |
| 8 0 2 | 2.1703 | 41.58 | 2 | 94.6 | 0.4 | 20.4 | 1.3 |
| 16 0 0 | 2.1660 | 41.66 | 2 | 390.7 | 7.0 | 159.1 | 75.7 |
| 9 1 −2 | 2.1523 | 41.94 | 4 | 130.8 | 1.5 | 15.5 | 1.4 |
| 8 2 1 | 2.1510 | 41.97 | 4 | 293.7 | 7.8 | 69.0 | 28.2 |
| 10 2 −1 | 2.1089 | 42.85 | 4 | 186.9 | 3.0 | 27.2 | 4.2 |
| 7 1 2 | 2.0987 | 43.07 | 4 | 130.5 | 1.4 | 22.2 | 2.8 |
| 16 0 −1 | 2.0885 | 43.29 | 2 | 130.4 | 0.7 | 25.9 | 1.9 |
| 12 0 −2 | 2.0778 | 43.52 | 2 | 46.4 | 0.1 | 27.7 | 2.1 |
| 12 2 0 | 2.0487 | 44.17 | 4 | 207.6 | 3.5 | 7.4 | 0.3 |
| 11 1 −2 | 2.0226 | 44.77 | 4 | 142.5 | 1.6 | 17.3 | 1.6 |
| 10 0 2 | 2.0121 | 45.02 | 2 | 240.4 | 2.2 | 41.7 | 4.5 |
| 10 2 1 | 2.0061 | 45.16 | 4 | 120.0 | 1.1 | 40.8 | 8.7 |
| 2 2 −2 | 1.9723 | 45.98 | 4 | 156.9 | 1.8 | 12.8 | 0.8 |
| 12 2 −1 | 1.9645 | 46.17 | 4 | 329.0 | 7.9 | 52.4 | 13.7 |
| 14 0 −2 | 1.9238 | 47.21 | 2 | 429.3 | 6.4 | 96.2 | 22.3 |
| 6 2 −2 | 1.9095 | 47.58 | 4 | 156.5 | 1.7 | 15.1 | 1.1 |
| 13 1 −2 | 1.8909 | 48.08 | 4 | 78.3 | 0.4 | 15.8 | 1.2 |
| 4 2 2 | 1.8856 | 48.22 | 4 | 147.6 | 1.4 | 16.8 | 1.3 |
| 18 0 −1 | 1.8781 | 48.43 | 2 | 222.0 | 1.6 | 29.3 | 2.0 |
| 12 2 1 | 1.8651 | 48.79 | 4 | 475.3 | 14.5 | 91.6 | 38.2 |
| 12 0 2 | 1.8622 | 48.87 | 2 | 212.7 | 1.4 | 38.9 | 3.4 |
| 8 2 −2 | 1.8479 | 49.27 | 4 | 76.4 | 0.4 | 18.8 | 1.6 |
| 11 1 2 | 1.8367 | 49.59 | 4 | 135.4 | 1.1 | 46.9 | 9.7 |
| 14 2 −1 | 1.8256 | 49.91 | 4 | 226.4 | 3.1 | 37.3 | 6.1 |
| 6 2 2 | 1.8178 | 50.14 | 4 | 136.2 | 1.1 | 30.6 | 4.1 |
| 7 3 0 | 1.8044 | 50.54 | 4 | 125.4 | 0.9 | 18.3 | 1.4 |
| 2 0 −3 | 1.7918 | 50.92 | 2 | 218.2 | 1.4 | 17.9 | 0.7 |
| 3 3 1 | 1.7892 | 51.00 | 4 | 246.2 | 3.5 | 38.6 | 6.3 |
| 4 0 −3 | 1.7835 | 51.18 | 2 | 83.1 | 0.2 | 22.9 | 1.1 |
| 16 0 −2 | 1.7805 | 51.27 | 2 | 326.6 | 3.1 | 77.0 | 12.4 |
| 5 3 −1 | 1.7782 | 51.34 | 4 | 142.4 | 1.2 | 20.0 | 1.7 |
| 15 1 −2 | 1.7634 | 51.80 | 4 | 144.0 | 1.2 | 27.9 | 3.2 |
| 2 0 3 | 1.7523 | 52.15 | 2 | 185.9 | 1.0 | 24.5 | 1.2 |
| 16 2 0 | 1.7368 | 52.66 | 4 | 215.5 | 2.5 | 34.5 | 4.8 |
| 20 0 0 | 1.7328 | 52.79 | 2 | 539.5 | 7.8 | 68.4 | 9.3 |
| 14 2 1 | 1.7326 | 52.79 | 4 | 415.3 | 9.3 | 92.2 | 34.0 |
| 9 3 0 | 1.7309 | 52.85 | 4 | 132.9 | 0.9 | 17.7 | 1.3 |
| 14 0 2 | 1.7242 | 53.07 | 2 | 537.1 | 7.6 | 92.2 | 16.8 |
| 13 1 2 | 1.7121 | 53.48 | 4 | 85.8 | 0.4 | 21.0 | 1.7 |
| 16 2 −1 | 1.6961 | 54.02 | 4 | 382.6 | 7.5 | 78.7 | 23.9 |
| 12 2 −2 | 1.6903 | 54.22 | 4 | 150.5 | 1.1 | 24.1 | 2.2 |
| 7 3 1 | 1.6893 | 54.26 | 4 | 212.3 | 2.3 | 21.4 | 1.7 |
| 9 3 −1 | 1.6709 | 54.90 | 4 | 211.5 | 2.2 | 18.6 | 1.3 |
| 7 1 −3 | 1.6648 | 55.12 | 4 | 77.9 | 0.3 | 40.6 | 6.1 |
| 3 1 3 | 1.6599 | 55.30 | 4 | 49.8 | 0.1 | 25.6 | 2.4 |
| 10 2 2 | 1.6544 | 55.50 | 4 | 208.3 | 2.1 | 31.7 | 3.7 |
| 6 0 3 | 1.6519 | 55.59 | 2 | 45.4 | 0.0 | 29.5 | 1.6 |
| 18 0 −2 | 1.6500 | 55.66 | 2 | 523.2 | 6.5 | 105.1 | 20.3 |
| 17 1 −2 | 1.6437 | 55.89 | 4 | 182.8 | 1.6 | 33.3 | 4.1 |
| 9 1 −3 | 1.6214 | 56.73 | 4 | 126.7 | 0.7 | 35.8 | 4.6 |
| 5 1 3 | 1.6151 | 56.97 | 4 | 87.3 | 0.3 | 25.3 | 2.3 |
| 16 2 1 | 1.6107 | 57.14 | 4 | 373.2 | 6.2 | 90.1 | 28.6 |
| 19 1 1 | 1.6061 | 57.32 | 4 | 179.8 | 1.4 | 9.6 | 0.3 |
| 18 2 0 | 1.6051 | 57.36 | 4 | 71.5 | 0.2 | 19.0 | 1.3 |
| 14 2 −2 | 1.6042 | 57.39 | 4 | 56.5 | 0.1 | 19.0 | 1.3 |
| 16 0 2 | 1.5991 | 57.59 | 2 | 324.6 | 2.3 | 81.0 | 11.4 |
| 21 1 0 | 1.5876 | 58.05 | 4 | 156.3 | 1.1 | 23.9 | 2.0 |
| 18 2 −1 | 1.5774 | 58.46 | 4 | 425.9 | 7.7 | 107.3 | 39.1 |
| 11 1 −3 | 1.5683 | 58.83 | 4 | 92.7 | 0.4 | 20.5 | 1.4 |
| 3 3 2 | 1.5412 | 59.98 | 4 | 56.8 | 0.1 | 24.0 | 1.9 |
| 19 1 −2 | 1.5333 | 60.32 | 4 | 95.7 | 0.4 | 20.6 | 1.4 |
| 20 0 −2 | 1.5323 | 60.36 | 2 | 179.7 | 0.6 | 44.4 | 3.2 |
| 2 2 −3 | 1.5253 | 60.67 | 4 | 690.7 | 18.7 | 176.4 | 100.0 |
| 4 2 −3 | 1.5201 | 60.89 | 4 | 119.4 | 0.6 | 20.6 | 1.4 |
| 13 1 −3 | 1.5085 | 61.41 | 4 | 110.2 | 0.5 | 32.2 | 3.3 |
| 6 2 −3 | 1.5036 | 61.63 | 4 | 326.7 | 4.0 | 14.2 | 0.6 |
| 2 2 3 | 1.5007 | 61.77 | 4 | 238.9 | 2.1 | 12.7 | 0.5 |
| 18 2 1 | 1.5000 | 61.80 | 4 | 195.5 | 1.4 | 51.2 | 8.2 |
| 17 1 2 | 1.4899 | 62.26 | 4 | 148.9 | 0.8 | 26.5 | 2.2 |
| 20 2 0 | 1.4884 | 62.33 | 4 | 88.7 | 0.3 | 34.3 | 3.6 |
| 18 0 2 | 1.4867 | 62.41 | 2 | 466.6 | 4.0 | 124.0 | 23.7 |
| 20 2 −1 | 1.4700 | 63.21 | 4 | 513.1 | 9.4 | 130.4 | 51.5 |
| 7 3 2 | 1.4684 | 63.28 | 4 | 105.9 | 0.4 | 21.4 | 1.4 |
| 23 1 0 | 1.4586 | 63.76 | 4 | 168.2 | 1.0 | 23.2 | 1.6 |
| 0 4 0 | 1.4533 | 64.02 | 2 | 747.1 | 9.7 | 208.9 | 64.8 |
| 15 1 −3 | 1.4449 | 64.43 | 4 | 58.9 | 0.1 | 25.4 | 1.9 |
| 24 0 0 | 1.4440 | 64.48 | 2 | 434.4 | 3.2 | 29.8 | 1.3 |
| 10 2 −3 | 1.4413 | 64.62 | 4 | 282.2 | 2.7 | 17.1 | 0.9 |
| 11 1 3 | 1.4366 | 64.85 | 4 | 152.7 | 0.8 | 33.1 | 3.2 |
| 6 2 3 | 1.4361 | 64.87 | 4 | 419.9 | 6.0 | 37.5 | 4.1 |
| 18 2 −2 | 1.4349 | 64.94 | 4 | 115.5 | 0.5 | 19.7 | 1.1 |
| 4 4 0 | 1.4333 | 65.02 | 4 | 242.7 | 2.0 | 3.8 | 0.0 |
| 21 1 −2 | 1.4326 | 65.05 | 4 | 128.3 | 0.6 | 30.8 | 2.8 |
| 22 0 −2 | 1.4270 | 65.34 | 2 | 322.7 | 1.7 | 76.8 | 8.5 |
| 16 2 2 | 1.4011 | 66.71 | 4 | 156.5 | 0.8 | 28.1 | 2.2 |
| 2 4 −1 | 1.4010 | 66.71 | 4 | 130.4 | 0.5 | 25.7 | 1.8 |
| 20 2 1 | 1.4002 | 66.75 | 4 | 394.9 | 5.0 | 92.1 | 23.8 |
| 18 0 −3 | 1.3852 | 67.57 | 2 | 165.0 | 0.4 | 38.6 | 2.1 |
| 17 1 −3 | 1.3799 | 67.87 | 4 | 74.7 | 0.2 | 19.8 | 1.1 |
| 8 4 0 | 1.3778 | 67.98 | 4 | 345.8 | 3.7 | 17.9 | 0.9 |
| 14 0 3 | 1.3761 | 68.08 | 2 | 145.7 | 0.3 | 41.4 | 2.3 |
| 22 2 −1 | 1.3731 | 68.25 | 4 | 129.8 | 0.5 | 30.8 | 2.6 |
| 6 4 −1 | 1.3718 | 68.32 | 4 | 133.9 | 0.5 | 23.3 | 1.5 |
| 13 1 3 | 1.3715 | 68.34 | 4 | 126.9 | 0.5 | 22.5 | 1.4 |
| 23 1 1 | 1.3707 | 68.38 | 4 | 159.2 | 0.8 | 31.4 | 2.7 |
| 11 3 2 | 1.3695 | 68.45 | 4 | 118.4 | 0.4 | 43.9 | 5.2 |
| 20 2 −2 | 1.3555 | 69.26 | 4 | 106.1 | 0.3 | 21.1 | 1.2 |
| 14 2 −3 | 1.3519 | 69.47 | 4 | 562.2 | 9.3 | 31.1 | 2.6 |
| 25 1 0 | 1.3484 | 69.68 | 4 | 150.1 | 0.7 | 20.2 | 1.1 |
| 10 2 3 | 1.3456 | 69.85 | 4 | 458.9 | 6.1 | 14.5 | 0.6 |
| 2 0 −4 | 1.3432 | 69.99 | 2 | 392.9 | 2.2 | 81.6 | 8.7 |

### Limits

Texture, absorption, anomalous scattering and diffuse scattering are left out. With the force constants interpolated between the supercell's own wave vectors, S6 has imaginary modes down to 0.09i THz, which are left out of any sum that meets them. At q = (−9/29, −1/29, 4/29) in the conventional cell's reciprocal axes, interpolation gives 0.09i THz, and a supercell that holds that wave vector gives 0.49 THz. So that mode is an artefact of the interpolation. No separate long-range electric term is added to the phonons, so the splitting of longitudinal from transverse optical modes is missing at Γ and rough near it.

## Local structure and the atoms' vibrations of polymorph S6

The phonons here are calculated in the learned interatomic potential that was used for the structure search.

Total scattering and X-ray absorption fine structure see distances between atoms, blurred by vibration. Neighbours tend to move together, so the blur is less than their separate motions would give. For two atoms joined by the unit vector d, the mean square relative displacement is σ² = d·U₁·d + d·U₂·d − 2⟨(d·u₁)(d·u₂)⟩, where U is an atom's own mean square displacement and the last term is summed over all the phonons with their phases.

### Polymorph S6

The phonons are the learned potential's, from a supercell of 2840 atoms and a mesh of 12×10×4 wave vectors. Distances are those of its static structure, with no thermal expansion.

#### Near contacts

Each row is a set of contacts that symmetry makes equal, in the first shell of its two elements. Two elements are listed if their shortest distance is within 1.25 times the larger of their nearest-neighbour distances. A shell ends at the widest gap in their distances that begins within 1.35 times the shortest. σ² is in Å². The last column is the share of the two atoms' separate motion at 300 K that their moving together removes.

| Pair | Length (Å) | In the primitive cell | σ² at 20 K | σ² at 100 K | σ² at 200 K | σ² at 300 K | σ² at 450 K | σ² at 600 K | Correlation |
| --- | --- | --- | --- | --- | --- | --- | --- | --- | --- |
| V–O | 1.661 | 1 | 0.0016 | 0.0016 | 0.0016 | 0.0017 | 0.0019 | 0.0022 | 84% |
| V–O | 1.662 | 1 | 0.0016 | 0.0016 | 0.0016 | 0.0017 | 0.0019 | 0.0022 | 84% |
| V–O | 1.666 | 1 | 0.0016 | 0.0016 | 0.0016 | 0.0017 | 0.0019 | 0.0022 | 82% |
| V–O | 1.667 | 1 | 0.0016 | 0.0016 | 0.0016 | 0.0017 | 0.0019 | 0.0022 | 83% |
| V–O | 1.668 | 1 | 0.0016 | 0.0016 | 0.0016 | 0.0017 | 0.0019 | 0.0022 | 88% |
| V–O | 1.670 | 1 | 0.0016 | 0.0016 | 0.0016 | 0.0017 | 0.0019 | 0.0022 | 88% |
| V–O | 1.675 | 1 | 0.0016 | 0.0016 | 0.0017 | 0.0017 | 0.0019 | 0.0022 | 89% |
| V–O | 1.677 | 1 | 0.0016 | 0.0016 | 0.0017 | 0.0017 | 0.0019 | 0.0022 | 88% |
| V–O | 1.799 | 2 | 0.0020 | 0.0021 | 0.0021 | 0.0023 | 0.0028 | 0.0033 | 80% |
| V–O | 1.800 | 2 | 0.0021 | 0.0021 | 0.0021 | 0.0023 | 0.0028 | 0.0033 | 80% |
| V–O | 1.802 | 2 | 0.0021 | 0.0021 | 0.0022 | 0.0023 | 0.0028 | 0.0033 | 82% |
| V–O | 1.802 | 2 | 0.0021 | 0.0021 | 0.0022 | 0.0023 | 0.0028 | 0.0033 | 82% |
| Ta–O | 1.796 | 1 | 0.0014 | 0.0014 | 0.0014 | 0.0015 | 0.0017 | 0.0019 | 86% |
| Ta–O | 1.796 | 1 | 0.0014 | 0.0014 | 0.0014 | 0.0015 | 0.0017 | 0.0020 | 88% |
| Ta–O | 1.799 | 1 | 0.0014 | 0.0014 | 0.0014 | 0.0015 | 0.0017 | 0.0020 | 86% |
| Ta–O | 1.801 | 1 | 0.0014 | 0.0014 | 0.0014 | 0.0015 | 0.0017 | 0.0020 | 86% |
| Ta–O | 1.907 | 2 | 0.0018 | 0.0018 | 0.0019 | 0.0022 | 0.0027 | 0.0032 | 78% |
| Ta–O | 1.907 | 2 | 0.0018 | 0.0018 | 0.0019 | 0.0022 | 0.0027 | 0.0032 | 79% |
| Ta–O | 1.910 | 2 | 0.0018 | 0.0018 | 0.0020 | 0.0023 | 0.0028 | 0.0034 | 75% |
| Ta–O | 1.910 | 2 | 0.0018 | 0.0018 | 0.0020 | 0.0023 | 0.0028 | 0.0035 | 75% |
| Ta–O | 2.120 | 2 | 0.0026 | 0.0028 | 0.0034 | 0.0042 | 0.0056 | 0.0071 | 65% |
| Ta–O | 2.122 | 2 | 0.0026 | 0.0028 | 0.0034 | 0.0042 | 0.0057 | 0.0072 | 63% |
| Ta–O | 2.132 | 2 | 0.0026 | 0.0028 | 0.0035 | 0.0044 | 0.0060 | 0.0076 | 58% |
| Ta–O | 2.133 | 2 | 0.0026 | 0.0028 | 0.0035 | 0.0044 | 0.0060 | 0.0077 | 58% |
| Ta–O | 2.152 | 1 | 0.0028 | 0.0030 | 0.0036 | 0.0045 | 0.0061 | 0.0078 | 63% |
| Ta–O | 2.153 | 1 | 0.0028 | 0.0030 | 0.0036 | 0.0046 | 0.0062 | 0.0079 | 62% |
| Ta–O | 2.202 | 1 | 0.0032 | 0.0035 | 0.0044 | 0.0057 | 0.0079 | 0.0102 | 58% |
| Ta–O | 2.202 | 1 | 0.0032 | 0.0035 | 0.0045 | 0.0058 | 0.0080 | 0.0104 | 60% |
| Au–O | 1.976 | 1 | 0.0018 | 0.0018 | 0.0020 | 0.0023 | 0.0028 | 0.0035 | 78% |
| Au–O | 1.978 | 1 | 0.0018 | 0.0018 | 0.0020 | 0.0023 | 0.0029 | 0.0036 | 78% |
| Au–O | 1.984 | 1 | 0.0019 | 0.0019 | 0.0021 | 0.0024 | 0.0031 | 0.0038 | 81% |
| Au–O | 1.993 | 1 | 0.0018 | 0.0019 | 0.0021 | 0.0025 | 0.0031 | 0.0039 | 79% |
| Au–O | 2.003 | 1 | 0.0021 | 0.0022 | 0.0024 | 0.0027 | 0.0034 | 0.0042 | 80% |
| Au–O | 2.019 | 1 | 0.0023 | 0.0023 | 0.0025 | 0.0029 | 0.0037 | 0.0045 | 78% |
| Au–O | 2.024 | 1 | 0.0023 | 0.0023 | 0.0026 | 0.0030 | 0.0039 | 0.0049 | 81% |
| Au–O | 2.025 | 1 | 0.0023 | 0.0024 | 0.0026 | 0.0030 | 0.0038 | 0.0048 | 81% |
| Au–O | 2.077 | 2 | 0.0024 | 0.0025 | 0.0028 | 0.0034 | 0.0044 | 0.0056 | 68% |
| Au–O | 2.078 | 2 | 0.0024 | 0.0025 | 0.0029 | 0.0034 | 0.0045 | 0.0056 | 68% |
| Au–O | 2.082 | 2 | 0.0025 | 0.0026 | 0.0029 | 0.0035 | 0.0045 | 0.0057 | 67% |
| Au–O | 2.082 | 2 | 0.0025 | 0.0026 | 0.0029 | 0.0035 | 0.0045 | 0.0057 | 67% |

Where a shell is narrow, a measurement sees its thermal σ² and the static variance of its lengths added together. By kind, and split at any gap of over 0.2 Å, these are:

| Pair | Contacts in the primitive cell | Mean length (Å) | Static variance (Å²) | Thermal σ² at 20 K (Å²) | At 300 K | Range of lengths (Å) | Range of σ² at 300 K |
| --- | --- | --- | --- | --- | --- | --- | --- |
| V–O | 16 | 1.734 | 0.0044 | 0.0018 | 0.0020 | 1.661 to 1.802 | 0.0017 to 0.0023 |
| Ta–O from 1.80 Å | 12 | 1.872 | 0.0027 | 0.0016 | 0.0020 | 1.796 to 1.910 | 0.0015 to 0.0023 |
| Ta–O from 2.12 Å | 12 | 2.144 | 0.0008 | 0.0027 | 0.0046 | 2.120 to 2.202 | 0.0042 to 0.0058 |
| Au–O | 16 | 2.040 | 0.0018 | 0.0022 | 0.0030 | 1.976 to 2.082 | 0.0023 to 0.0035 |

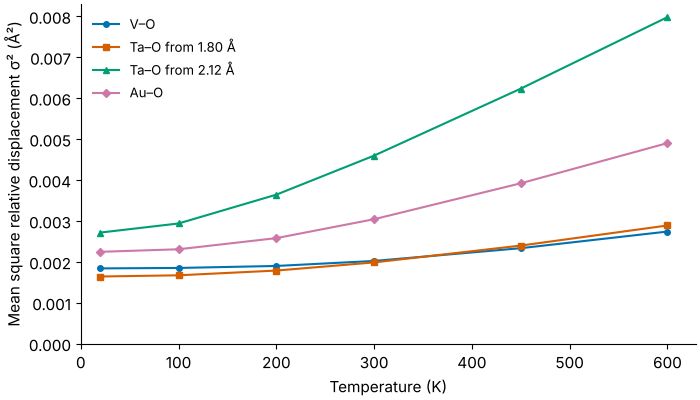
The mean σ² of each kind of near contact in S6. A stiff bond has a small value that rises slowly.

#### Pair distribution

Every pair within 13.5 Å adds a Gaussian of variance σ² at its distance. With ρᵢⱼ(r) the pairs of two elements per Å and per atom, each counted from both of its atoms, ρ the atoms per Å³ and w an element's weight, G(r) = Σ wᵢ·wⱼ·ρᵢⱼ(r)/(⟨w⟩²·r) − 4πr·ρ. Here ρ = 1/13.354. For X-rays w is taken as the atomic number, and for neutrons it is the natural element's scattering length in pymatgen's table. That length is negative for V, whose pairs with the other elements give negative peaks. At 300 K, in 1/Å²:

| r (Å) | X-rays | neutrons |
| --- | --- | --- |
| 1.20 | −1.13 | −1.13 |
| 1.30 | −1.22 | −1.22 |
| 1.40 | −1.32 | −1.32 |
| 1.50 | −1.41 | −1.41 |
| 1.60 | −1.38 | −1.55 |
| 1.70 | −1.18 | −1.67 |
| 1.80 | −0.50 | −0.22 |
| 1.90 | −0.39 | 0.85 |
| 2.00 | −0.19 | 1.48 |
| 2.10 | −0.07 | 1.80 |
| 2.20 | −1.30 | −0.56 |
| 2.30 | −2.06 | −1.97 |
| 2.40 | −2.25 | −2.25 |
| 2.50 | −2.35 | −2.28 |
| 2.60 | −2.39 | −1.73 |
| 2.70 | −1.98 | 0.44 |
| 2.80 | 0.60 | 3.57 |
| 2.90 | 4.87 | 3.99 |
| 3.00 | 6.33 | 1.81 |
| 3.10 | 4.91 | 0.05 |
| 3.20 | 0.77 | −0.87 |
| 3.30 | −1.74 | −0.87 |
| 3.40 | −1.16 | −0.23 |
| 3.50 | 1.37 | 1.28 |
| 3.60 | 5.34 | 3.01 |
| 3.70 | 4.07 | 2.28 |
| 3.80 | 0.33 | 0.34 |
| 3.90 | −2.36 | −0.85 |
| 4.00 | −3.26 | −1.31 |
| 4.10 | −3.39 | −2.09 |
| 4.20 | −2.84 | −2.47 |
| 4.30 | −2.14 | −2.71 |
| 4.40 | −1.37 | −2.57 |
| 4.50 | −0.29 | −1.13 |
| 4.60 | 0.16 | 0.87 |
| 4.70 | −0.78 | 0.83 |
| 4.80 | −2.20 | −0.44 |
| 4.90 | −2.34 | −0.48 |
| 5.00 | −0.77 | 0.24 |
| 5.10 | 1.00 | 0.69 |
| 5.20 | 1.05 | 0.75 |
| 5.30 | 1.32 | 1.17 |
| 5.40 | 2.78 | 2.14 |
| 5.50 | 3.83 | 2.70 |
| 5.60 | 2.28 | 1.53 |
| 5.70 | 1.25 | −0.22 |
| 5.80 | 1.07 | −1.26 |
| 5.90 | −0.74 | −1.91 |
| 6.00 | 0.06 | −0.97 |
| 6.10 | 1.69 | 1.09 |
| 6.20 | 1.37 | 1.88 |
| 6.30 | −0.04 | 1.25 |
| 6.40 | −1.07 | 0.89 |
| 6.50 | −1.99 | 0.52 |
| 6.60 | −2.71 | −0.19 |
| 6.70 | −2.21 | −1.05 |
| 6.80 | −1.07 | −1.62 |
| 6.90 | −1.18 | −1.99 |
| 7.00 | −1.65 | −2.10 |
| 7.10 | −1.83 | −1.68 |
| 7.20 | −1.28 | −0.79 |
| 7.30 | −0.98 | −0.21 |
| 7.40 | −1.40 | −0.51 |
| 7.50 | −1.17 | −0.96 |
| 7.60 | −0.42 | −0.56 |
| 7.70 | 0.61 | 0.52 |
| 7.80 | 2.12 | 2.07 |
| 7.90 | 3.78 | 3.45 |
| 8.00 | 3.77 | 3.33 |

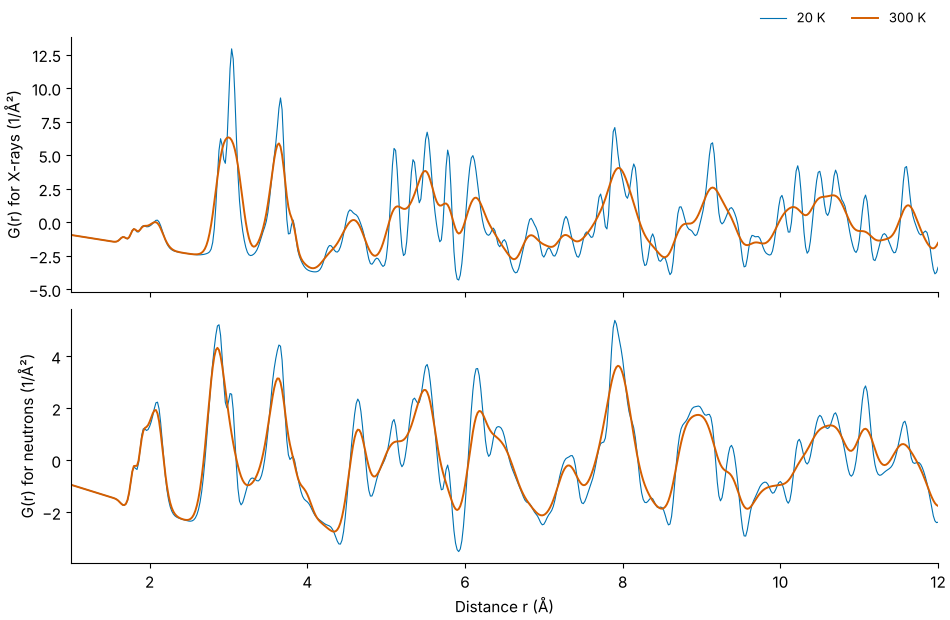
The reduced pair distribution function of S6 at 20 and 300 K, weighted for X-rays and for neutrons. The peaks' widths come from harmonic vibration alone, with no instrument's blur.

#### Kinetic energies and isotopes

An atom's kinetic energy K is half of its share of every mode's energy, and its mean force constant is its mass times its mean square angular frequency. K exceeds the classical 3kT/2 by an amount that, when hot, goes as the force constant over the mass, so among one element's sites the stiffest draws the heavy isotopes most. Modes too soft to count elsewhere are given their classical energy here. For a nominal isotope one unit heavier than the element's mean mass m, whether or not it has one, ln β = (K/kT − 3/2)/(m + 1), to first order in the mass. For the first site below at 300 K that is (58.243/25.852 − 1.5)/(16.00 + 1) = 44.29×10⁻³. Between two phases at equilibrium the difference of their 1000 ln β is the vibrational part of the fractionation, per thousand. In the heaviest elements the nucleus's size matters more.

| Element | Atoms | Nearest neighbour (Å) | K at 20 K (meV) | K at 300 K | K at 600 K | Force constant (N/m) | 1000 ln β at 300 K | At 600 K |
| --- | --- | --- | --- | --- | --- | --- | --- | --- |
| O | 1 | 1.796 | 44.953 | 58.243 | 88.774 | 302 | 44.29 | 12.76 |
| O | 1 | 1.801 | 44.209 | 57.637 | 88.379 | 291 | 42.92 | 12.31 |
| O | 1 | 1.662 | 41.403 | 55.447 | 87.031 | 254 | 37.93 | 10.78 |
| O | 2 | 1.910 | 40.272 | 54.649 | 86.510 | 239 | 36.12 | 10.19 |
| O | 1 | 1.799 | 45.152 | 58.359 | 88.845 | 304 | 44.56 | 12.84 |
| O | 2 | 1.802 | 41.954 | 54.752 | 86.305 | 230 | 36.35 | 9.95 |
| O | 1 | 1.670 | 42.807 | 56.607 | 87.666 | 270 | 40.57 | 11.50 |
| O | 2 | 1.802 | 41.989 | 54.777 | 86.321 | 230 | 36.41 | 9.97 |
| O | 2 | 1.800 | 41.794 | 54.635 | 86.245 | 228 | 36.08 | 9.89 |
| O | 1 | 1.796 | 44.435 | 57.867 | 88.524 | 295 | 43.44 | 12.48 |
| O | 1 | 1.668 | 41.959 | 56.037 | 87.333 | 261 | 39.27 | 11.12 |
| O | 1 | 1.675 | 42.524 | 56.209 | 87.390 | 262 | 39.67 | 11.19 |
| O | 2 | 1.799 | 41.837 | 54.677 | 86.271 | 229 | 36.18 | 9.92 |
| O | 2 | 1.907 | 42.678 | 55.712 | 87.039 | 252 | 38.53 | 10.79 |
| O | 1 | 1.667 | 41.637 | 55.583 | 87.108 | 256 | 38.24 | 10.87 |
| O | 1 | 1.666 | 41.907 | 55.743 | 87.201 | 258 | 38.60 | 10.97 |
| O | 1 | 1.677 | 42.695 | 56.310 | 87.452 | 264 | 39.90 | 11.26 |
| O | 1 | 1.661 | 41.421 | 55.483 | 87.057 | 255 | 38.01 | 10.81 |
| V | 1 | 1.666 | 36.658 | 53.236 | 85.735 | 695 | 10.77 | 3.05 |
| V | 1 | 1.661 | 36.240 | 53.116 | 85.684 | 692 | 10.68 | 3.03 |
| V | 1 | 1.667 | 36.640 | 53.227 | 85.727 | 695 | 10.76 | 3.04 |
| V | 1 | 1.662 | 36.227 | 53.091 | 85.667 | 690 | 10.66 | 3.02 |
| Ta | 1 | 1.796 | 16.363 | 42.274 | 79.422 | 550 | 0.74 | 0.20 |
| Ta | 1 | 1.801 | 16.772 | 42.212 | 79.376 | 535 | 0.73 | 0.19 |
| Ta | 1 | 1.796 | 16.261 | 42.259 | 79.415 | 548 | 0.74 | 0.20 |
| Ta | 1 | 1.799 | 16.796 | 42.221 | 79.382 | 537 | 0.73 | 0.19 |
| Au | 1 | 1.976 | 10.765 | 40.291 | 78.344 | 250 | 0.30 | 0.08 |
| Au | 1 | 1.993 | 10.026 | 40.105 | 78.244 | 218 | 0.26 | 0.07 |
| Au | 2 | 2.077 | 9.475 | 39.855 | 78.109 | 175 | 0.21 | 0.05 |
| Au | 2 | 2.078 | 9.486 | 39.856 | 78.110 | 175 | 0.21 | 0.05 |
| Au | 1 | 2.024 | 9.165 | 39.952 | 78.165 | 193 | 0.23 | 0.06 |
| Au | 1 | 1.984 | 9.966 | 40.142 | 78.267 | 225 | 0.27 | 0.07 |

### Limits

The motion is harmonic, so the peaks are symmetric. These values have no error bar of their own. With the force constants interpolated between the supercell's own wave vectors, S6 has imaginary modes down to 0.09i THz, which are left out of any sum that meets them. At q = (−9/29, −1/29, 4/29) in the conventional cell's reciprocal axes, interpolation gives 0.09i THz, and a supercell that holds that wave vector gives 0.49 THz. So that mode is an artefact of the interpolation. No separate long-range electric term is added to the phonons, so the splitting of longitudinal from transverse optical modes is missing at Γ and rough near it.

## Optical properties of TaVAu2O6 in polymorph S6

It is one ordered structure, in space group Cm.

#### Set-up

The cell has 40 atoms, and these vectors in Å, which fix the axes x, y and z and all fractional coordinates: a₁ = (0.5816, 0.0000, -5.3035); a₂ = (0.0000, -5.8048, 0.0000); a₃ = (-17.4132, 2.9024, 0.0056). The ground state is that of r²SCAN+rVV10 in VASP, at 600 eV on a 3×3×1 mesh, with 400 valence electrons.

```
       N       E                     dE             d eps       ncg     rms          rms(c)
DAV:   1    -0.880234450960E+03   -0.88023E+03   -0.16057E+01  4264   0.388E+01    0.808E+01
DAV:   2    -0.880513929558E+03   -0.27948E+00   -0.74211E+00  4360   0.511E+01    0.533E+01
DAV:   3    -0.896143196128E+03   -0.15629E+02   -0.37496E+01  4328   0.136E+02    0.326E+01
DAV:   4    -0.879704042880E+03    0.16439E+02   -0.12029E+01  4388   0.433E+01    0.112E+01
DAV:   5    -0.878225276382E+03    0.14788E+01   -0.48960E+00  4464   0.249E+01    0.383E+00
DAV:   6    -0.878177770840E+03    0.47506E-01   -0.90570E-01  4536   0.105E+01    0.235E+00
DAV:   7    -0.878171585449E+03    0.61854E-02   -0.10586E-01  4552   0.395E+00    0.184E+00
DAV:   8    -0.878173507532E+03   -0.19221E-02   -0.20968E-02  4720   0.108E+00    0.142E+00
DAV:   9    -0.878170567873E+03    0.29397E-02   -0.16664E-02  4424   0.156E+00    0.325E-01
DAV:  10    -0.878170892183E+03   -0.32431E-03   -0.66289E-03  4408   0.985E-01    0.302E-01
DAV:  11    -0.878170764096E+03    0.12809E-03   -0.17487E-03  3976   0.443E-01    0.211E-01
DAV:  12    -0.878170461219E+03    0.30288E-03   -0.60778E-04  3960   0.253E-01    0.105E-01
DAV:  13    -0.878170426612E+03    0.34607E-04   -0.30496E-04  3888   0.136E-01    0.470E-02
DAV:  14    -0.878170438221E+03   -0.11609E-04   -0.55576E-05  2344   0.817E-02
   1 F= -.87817044E+03 E0= -.87817044E+03  d E =-.425356E-30
```

Its density was then held while many empty bands were found on other meshes. ε₂ is the sum of the squared dipoles of all the vertical transitions at each energy, broadened by Gaussians of 0.1 eV, since tetrahedra need too much memory in so large a cell. This treats electrons and holes as independent, so it has no excitons, no local fields and no transitions that need a phonon. These are the optical run's main settings.

```
ENCUT = 600
NBANDS = 359
ISMEAR = 0
SIGMA = 0.1
METAGGA = R2SCAN
LUSE_VDW = True
BPARAM = 11.95
CPARAM = 0.0093
ICHARG = 11
LOPTICS = True
OMEGAMAX = 120
NEDOS = 12001
CSHIFT = 1e-06
```

#### Convergence

Both meshes are moved off Γ by half a step, along each axis that has more than one point. A point that lies right on a light band's edge gives that edge too much weight. Here the edge isn't at Γ, so the mesh whose least direct gap is nearer the true one may overshoot, and the other fall short.

On the 4×3×1 mesh VASP's real part begins with the static tensor:

```
  frequency dependent      REAL DIELECTRIC FUNCTION (independent particle, no local field effects) density-density
     E(ev)        X           Y           Z
    0.000000    7.619526    8.252680    8.071091
```

On the 5×4×2 mesh VASP's real part begins with the static tensor:

```
  frequency dependent      REAL DIELECTRIC FUNCTION (independent particle, no local field effects) density-density
     E(ev)        X           Y           Z
    0.000000    7.671717    8.716446    8.121165
```

| Mesh | Distinct points | Bands | Complete to (eV) | Least direct gap (eV) | ε₁(0) along x | Along y | Along z | Mean |
| --- | --- | --- | --- | --- | --- | --- | --- | --- |
| 4×3×1 | 6 | 360 | 23.39 | 1.406 | 7.618 | 8.250 | 8.067 | 7.978 |
| 5×4×2 | 20 | 368 | 23.75 | 1.250 | 7.670 | 8.712 | 8.117 | 8.166 |

A run is complete up to its top band's lowest level, measured from the valence top. VASP rounds the number of bands up to suit its processors, so two meshes can have unlike numbers. The finer mesh is the one used from here on. As a check, the static limit was also summed directly from the dipoles at the mesh's points, as ε = 1 + (8π e²/V) Σ w r²/ΔE, where r² is the squared dipole as a mean over x, y and z, with e² = 14.400 eV Å, V = 536.07 Å³ and w each point's weight with its spins. That gives 8.166, against 8.170 from VASP. Up to 21 eV, where both runs are complete, this sum is 7.782 on the coarser mesh and 7.954 on the finer. The table shows how this sum and the oscillator strengths build up with the transitions' energy.

| Up to (eV) | ε₁(0) so far | Electrons' worth of strength |
| --- | --- | --- |
| 2 | 1.615 | 0.76 |
| 3 | 3.030 | 4.05 |
| 4 | 4.065 | 9.01 |
| 5 | 5.051 | 16.84 |
| 6 | 5.886 | 26.54 |
| 7 | 6.410 | 35.10 |
| 8 | 6.741 | 42.28 |
| 9 | 6.971 | 48.69 |
| 10 | 7.130 | 54.25 |
| 12 | 7.379 | 65.96 |
| 14 | 7.564 | 78.03 |
| 16 | 7.705 | 90.28 |
| 18 | 7.813 | 102.30 |
| 20 | 7.909 | 115.88 |
| 22 | 7.991 | 129.75 |
| 24 | 8.046 | 141.08 |
| 26 | 8.085 | 150.66 |
| 28 | 8.105 | 156.24 |
| 30 | 8.113 | 158.77 |
| all | 8.166 | 201.01 |

A complete set of bands would give about the cell's 400 electrons, so 199 are missing, all in transitions above 23.75 eV. One electron's strength at the energy ΔE adds (4π e² ħ²/mV)/ΔE² = 2.57 eV²/ΔE² to the static permittivity. So the permittivity here is too low, by at most 199 × 2.57/23.75² = 0.91, and by less as far as those transitions lie higher.

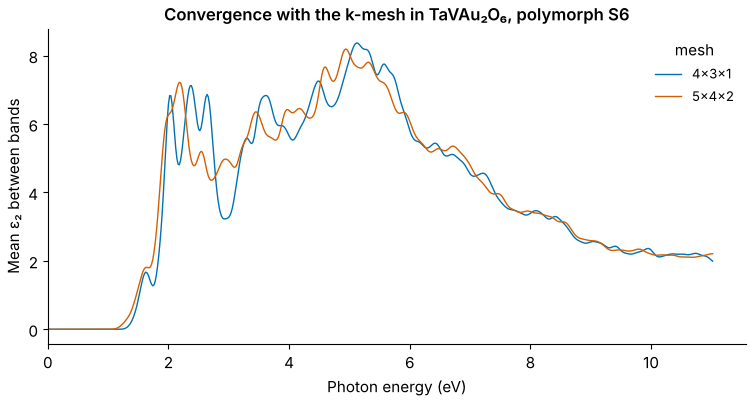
The mean ε₂ of transitions between bands on each k-mesh, as calculated, with no shift and no further smoothing.

#### The gap

The band edges were sought on the finer mesh and in a further run at the held density, at Γ and at the band edges' own points. These are VASP's levels in eV round the gap, where the edges and the least direct gap lie.

```
 k-point     2 :       0.4000    0.0000    0.5000
  band No.  band energies     occupation
    199       5.0038      2.00000
    200       5.1606      2.00000
    201       6.1818      0.00000
    202       6.3818      0.00000
```

So r²SCAN+rVV10 has the valence top at (0.4, 0, 0.5) and the conduction bottom at (0.4, 0, 0.5), and its gap is 6.1818 − 5.1606 = 1.021 eV. The least direct gap is 1.021 eV, at (0.4, 0, 0.5).

A semilocal functional tends to make gaps too narrow, so the levels were calculated again in the hybrid HSE06. A gap needs fewer k-points than a spectrum does. It was run at 500 eV on a 3×3×1 mesh, with the band edges' own points added at no weight where the mesh lacks them. r²SCAN was run first with the same settings and no rVV10, to give the starting orbitals and a gap to compare with.

```
 k-point     6 :       0.4000    0.0000    0.5000
  band No.  band energies     occupation
    199       5.0192      2.00000
    200       5.1761      1.99656
    201       6.2020      0.00000
    202       6.4012      0.00000
```

Its gap is 6.2020 − 5.1761 = 1.026 eV, and its least direct gap among these few points 1.026 eV. The hybrid then took these settings and cycles.

```
ENCUT = 500
NBANDS = 232
GGA = PE
LHFCALC = True
HFSCREEN = 0.20787
PRECFOCK = Fast
```

```
       N       E                     dE             d eps       ncg     rms          rms(c)
DAV:   1    -0.363245742158E+03   -0.36325E+03   -0.90636E+00  4992   0.278E+01    0.138E+02
DAV:   2    -0.363030720917E+03    0.21502E+00   -0.12160E+00  5168   0.114E+01    0.166E+02
DAV:   3    -0.363093889092E+03   -0.63168E-01   -0.40098E-01  5248   0.521E+00    0.170E+02
DAV:   4    -0.363071444644E+03    0.22444E-01   -0.96892E-02  5152   0.285E+00    0.149E+02
DAV:   5    -0.363078512843E+03   -0.70682E-02   -0.41280E-02  4848   0.128E+00    0.128E+02
DAV:   6    -0.363079297775E+03   -0.78493E-03   -0.96270E-03  3544   0.104E+00    0.102E+02
DAV:   7    -0.363080850261E+03   -0.15525E-02   -0.38553E-03  2360   0.518E-01    0.805E+01
DAV:   8    -0.363081878821E+03   -0.10286E-02   -0.24057E-03  2112   0.508E-01    0.625E+01
DAV:   9    -0.363083060415E+03   -0.11816E-02   -0.62905E-03  3216   0.356E-01    0.565E+01
DAV:  10    -0.363083775182E+03   -0.71477E-03   -0.12626E-03  2040   0.353E-01    0.439E+01
DAV:  11    -0.363084182627E+03   -0.40745E-03   -0.68685E-04  1872   0.271E-01    0.335E+01
DAV:  12    -0.363084454494E+03   -0.27187E-03   -0.60670E-04  1840   0.285E-01
   1 F= -.36308445E+03 E0= -.36308445E+03  d E =-.278364E-22
```

These are its levels at every point that was run.

```
 k-point     1 :       0.0000    0.0000    0.0000
  band No.  band energies     occupation
    199       4.5351      2.00000
    200       4.6076      2.00000
    201       6.7946      0.00000
    202       6.9347      0.00000
 k-point     2 :       0.3333    0.0000    0.0000
  band No.  band energies     occupation
    199       4.6816      2.00000
    200       4.7924      2.00000
    201       6.5522      0.00000
    202       6.7388      0.00000
 k-point     3 :       0.0000    0.3333    0.0000
  band No.  band energies     occupation
    199       4.3200      2.00000
    200       4.4086      2.00000
    201       6.8123      0.00000
    202       6.9029      0.00000
 k-point     4 :       0.3333    0.3333    0.0000
  band No.  band energies     occupation
    199       4.0361      2.00000
    200       4.0720      2.00000
    201       6.7236      0.00000
    202       6.8118      0.00000
 k-point     5 :      -0.3333    0.3333    0.0000
  band No.  band energies     occupation
    199       4.0204      2.00000
    200       4.0866      2.00000
    201       6.7254      0.00000
    202       6.7951      0.00000
 k-point     6 :       0.4000    0.0000    0.5000
  band No.  band energies     occupation
    199       4.7425      2.00000
    200       4.8909      2.00000
    201       6.5491      0.00000
    202       6.7728      0.00000
```

The valence top lies at (0.4, 0, 0.5) and the conduction bottom at (0.4, 0, 0.5), so the gap is 6.5491 − 4.8909 = 1.658 eV. Among these points the least direct gap is 1.658 eV, at (0.4, 0, 0.5). At the same settings the hybrid thus changes the gap by +0.632 eV. Those settings, with no rVV10, a lower cutoff and fewer points, take the gap from r²SCAN+rVV10's 1.021 to 1.026 eV, which no error bar here covers. Against the gap of the spectrum's own bands, HSE06's lies 1.6582 − 1.0212 = 0.6370 eV higher. Moving all their empty levels up by that puts their least direct gap at 1.021 + 0.637 = 1.66 eV.

For an error bar both were run again on a 2×2×1 mesh. First r²SCAN, then HSE06:

```
 k-point     2 :       0.5000    0.0000    0.0000
  band No.  band energies     occupation
    199       5.0799      2.00000
    200       5.2140      2.00000
    201       6.2380      0.00000
    202       6.4273      0.00000
 k-point     5 :       0.4000    0.0000    0.5000
  band No.  band energies     occupation
    199       5.0173      2.00000
    200       5.1711      2.00000
    201       6.2263      0.00000
    202       6.4272      0.00000
```

```
 k-point     2 :       0.5000    0.0000    0.0000
  band No.  band energies     occupation
    199       4.7872      2.00000
    200       4.9210      2.00000
    201       6.5893      0.00000
    202       6.7742      0.00000
 k-point     5 :       0.4000    0.0000    0.5000
  band No.  band energies     occupation
    199       4.7141      2.00000
    200       4.8616      2.00000
    201       6.5609      0.00000
    202       6.7866      0.00000
```

Here the gaps are 6.2263 − 5.2140 = 1.012 eV and 6.5609 − 4.9210 = 1.640 eV, so the hybrid's change is +0.628 eV. HSE06's gaps on the two meshes differ by |1.6582 − 1.6399| = 0.0183 eV.

Heavy atoms' orbitals make up part of the band edges, so r²SCAN was also run with spinors and spin–orbit coupling, self-consistently on a 2×2×1 mesh with the band edges' own points added. Without the coupling it gave edges that are already printed above. These are the edges with it, where each level holds one electron.

```
 k-point     2 :       0.5000    0.0000    0.0000
  band No.  band energies     occupation
    397       5.1585      1.00000
    398       5.1585      1.00000
    399       5.2932      1.00000
    400       5.2932      1.00000
    401       6.2481      0.00000
    402       6.2481      0.00000
    403       6.4343      0.00000
    404       6.4343      0.00000
 k-point     5 :       0.4000    0.0000    0.5000
  band No.  band energies     occupation
    397       5.0953      1.00000
    398       5.0984      1.00000
    399       5.2449      1.00000
    400       5.2466      1.00000
    401       6.2307      0.00000
    402       6.2348      0.00000
    403       6.4380      0.00000
    404       6.4392      0.00000
```

The gap goes from 6.2263 − 5.2140 = 1.012 eV to 6.2307 − 5.2932 = 0.938 eV, a change of -0.075 eV. Added to HSE06's gap, that gives 1.58 eV. The spectrum below leaves the coupling out.

#### Which transitions are allowed

A transition's oscillator strength along an axis is f = ΔE |r|² / (ħ²/2m), with r the dipole between its two states, read from VASP's file WAVEDER. It is added up over degenerate levels, for one spin. ħ²/2m is 3.810 eV Å². Here and below, physical constants are CODATA's. V1 is the highest filled band and C1 the lowest empty one. Here a transition counts as allowed if f reaches 0.05 along some axis, as forbidden if it stays under 0.001, and as weak in between. These are the lowest at the points of the further run, among those from at most the 11 highest filled bands to at most the 7 lowest empty ones, with r²SCAN+rVV10's own energies.

At (-0.3, 0.125, 0.25):

| ΔE (eV) | From | To | r² along x, y, z (Å²) | f along x | f along y | f along z | Kind |
| --- | --- | --- | --- | --- | --- | --- | --- |
| 1.250 | V1 (Au d 66% and O p 19%) | C1 (V d 57%, Ta d 13% and O p 12%) | 0.1156, 0.0390, 0.0214 | 0.0379 | 0.0128 | 0.0070 | weak |
| 1.377 | V2 (Au d 66% and O p 17%) | C1 (V d 57%, Ta d 13% and O p 12%) | 0.0709, 0.0180, 0.0152 | 0.0256 | 0.0065 | 0.0055 | weak |
| 1.392 | V1 (Au d 66% and O p 19%) | C2 (V d 62% and O p 16%) | 0.0045, 0.0617, 0.0023 | 0.0016 | 0.0225 | 0.0008 | weak |
| 1.519 | V2 (Au d 66% and O p 17%) | C2 (V d 62% and O p 16%) | 0.0339, 0.0781, 0.0476 | 0.0135 | 0.0311 | 0.0190 | weak |
| 1.531 | V1 (Au d 66% and O p 19%) | C3 (V d 54%, O p 16% and Ta d 13%) | 0.0297, 0.0309, 0.0090 | 0.0120 | 0.0124 | 0.0036 | weak |
| 1.577 | V1 (Au d 66% and O p 19%) | C4 (V d 59% and O p 18%) | 0.0218, 0.1096, 0.0821 | 0.0090 | 0.0454 | 0.0340 | weak |
| 1.658 | V2 (Au d 66% and O p 17%) | C3 (V d 54%, O p 16% and Ta d 13%) | 0.0024, 0.1208, 0.1468 | 0.0010 | 0.0526 | 0.0639 | allowed |
| 1.704 | V2 (Au d 66% and O p 17%) | C4 (V d 59% and O p 18%) | 0.0388, 0.0153, 0.0153 | 0.0174 | 0.0069 | 0.0068 | weak |
| 1.781 | V1 (Au d 66% and O p 19%) | C5 (V d 64% and O p 18%) | 0.0362, 0.0205, 0.0578 | 0.0169 | 0.0096 | 0.0270 | weak |
| 1.833 | V3 (Au d 70% and O p 18%) | C1 (V d 57%, Ta d 13% and O p 12%) | 0.0075, 0.0737, 0.0004 | 0.0036 | 0.0355 | 0.0002 | weak |
| 1.855 | V1 (Au d 66% and O p 19%) | C6 (V d 58% and O p 18%) | 0.0367, 0.0422, 0.0126 | 0.0179 | 0.0206 | 0.0062 | weak |
| 1.883 | V1 (Au d 66% and O p 19%) | C7 (V d 56% and O p 19%) | 0.0666, 0.0075, 0.0251 | 0.0329 | 0.0037 | 0.0124 | weak |

At (0.4, 0, 0.5):

| ΔE (eV) | From | To | r² along x, y, z (Å²) | f along x | f along y | f along z | Kind |
| --- | --- | --- | --- | --- | --- | --- | --- |
| 1.021 | V1 (Au d 66% and O p 16%) | C1 (V d 51%, Ta d 16%, O p 12% and Au d 10%) | 0.5689, 0.0000, 0.0265 | 0.1525 | 0.0000 | 0.0071 | allowed |
| 1.178 | V2 (Au d 65%, V d 13% and O p 12%) | C1 (V d 51%, Ta d 16%, O p 12% and Au d 10%) | 0.0131, 0.0000, 0.0066 | 0.0041 | 0.0000 | 0.0020 | weak |
| 1.221 | V1 (Au d 66% and O p 16%) | C2 (V d 58%, O p 16% and Au d 11%) | 0.1070, 0.0000, 0.0373 | 0.0343 | 0.0000 | 0.0120 | weak |
| 1.301 | V3 (Au d 69% and O p 24%) | C1 (V d 51%, Ta d 16%, O p 12% and Au d 10%) | 0.0000, 0.0443, 0.0000 | 0.0000 | 0.0151 | 0.0000 | weak |
| 1.337 | V1 (Au d 66% and O p 16%) | C3 (V d 52%, O p 14%, Ta d 14% and Au d 11%) | 0.0748, 0.0000, 0.0103 | 0.0262 | 0.0000 | 0.0036 | weak |
| 1.378 | V2 (Au d 65%, V d 13% and O p 12%) | C2 (V d 58%, O p 16% and Au d 11%) | 0.0696, 0.0000, 0.0663 | 0.0252 | 0.0000 | 0.0240 | weak |
| 1.447 | V4 (Au d 67% and O p 25%) | C1 (V d 51%, Ta d 16%, O p 12% and Au d 10%) | 0.0000, 0.1433, 0.0000 | 0.0000 | 0.0544 | 0.0000 | allowed |
| 1.472 | V1 (Au d 66% and O p 16%) | C4 (V d 59% and O p 16%) | 0.0439, 0.0000, 0.1667 | 0.0170 | 0.0000 | 0.0644 | allowed |
| 1.494 | V2 (Au d 65%, V d 13% and O p 12%) | C3 (V d 52%, O p 14%, Ta d 14% and Au d 11%) | 0.0062, 0.0000, 0.4157 | 0.0024 | 0.0000 | 0.1630 | allowed |
| 1.502 | V3 (Au d 69% and O p 24%) | C2 (V d 58%, O p 16% and Au d 11%) | 0.0000, 0.4713, 0.0000 | 0.0000 | 0.1857 | 0.0000 | allowed |
| 1.617 | V3 (Au d 69% and O p 24%) | C3 (V d 52%, O p 14%, Ta d 14% and Au d 11%) | 0.0000, 0.1135, 0.0000 | 0.0000 | 0.0482 | 0.0000 | weak |
| 1.629 | V2 (Au d 65%, V d 13% and O p 12%) | C4 (V d 59% and O p 16%) | 0.0286, 0.0000, 0.1904 | 0.0122 | 0.0000 | 0.0814 | allowed |

At Γ:

| ΔE (eV) | From | To | r² along x, y, z (Å²) | f along x | f along y | f along z | Kind |
| --- | --- | --- | --- | --- | --- | --- | --- |
| 1.474 | V1 (Au d 74% and O p 12%) | C1 (V d 54%, Ta d 26% and O p 12%) | 0.0034, 0.0000, 0.2420 | 0.0013 | 0.0000 | 0.0936 | allowed |
| 1.547 | V2 (Au d 74% and O p 11%) | C1 (V d 54%, Ta d 26% and O p 12%) | 0.1626, 0.0000, 0.0075 | 0.0660 | 0.0000 | 0.0031 | allowed |
| 1.597 | V1 (Au d 74% and O p 12%) | C2 (V d 64% and O p 14%) | 0.0736, 0.0000, 0.2312 | 0.0309 | 0.0000 | 0.0969 | allowed |
| 1.610 | V1 (Au d 74% and O p 12%) | C3 (V d 46%, Au d 15%, Ta d 13% and O p 12%) | 0.0144, 0.0000, 0.0001 | 0.0061 | 0.0000 | 0.0000 | weak |
| 1.670 | V2 (Au d 74% and O p 11%) | C2 (V d 64% and O p 14%) | 0.0090, 0.0000, 0.0677 | 0.0040 | 0.0000 | 0.0297 | weak |
| 1.682 | V2 (Au d 74% and O p 11%) | C3 (V d 46%, Au d 15%, Ta d 13% and O p 12%) | 0.0658, 0.0000, 0.0203 | 0.0290 | 0.0000 | 0.0089 | weak |
| 1.729 | V3 (Au d 70% and O p 16%) | C1 (V d 54%, Ta d 26% and O p 12%) | 0.5661, 0.0000, 0.1972 | 0.2570 | 0.0000 | 0.0895 | allowed |
| 1.732 | V1 (Au d 74% and O p 12%) | C4 (V d 69% and O p 18%) | 0.0905, 0.0000, 0.0798 | 0.0411 | 0.0000 | 0.0362 | weak |
| 1.785 | V4 (Au d 68% and O p 15%) | C1 (V d 54%, Ta d 26% and O p 12%) | 0.0274, 0.0000, 0.0463 | 0.0129 | 0.0000 | 0.0217 | weak |
| 1.790 | V5 (Au d 73% and O p 18%) | C1 (V d 54%, Ta d 26% and O p 12%) | 0.0000, 0.3750, 0.0000 | 0.0000 | 0.1762 | 0.0000 | allowed |
| 1.797 | V1 (Au d 74% and O p 12%) | C5 (V d 71% and O p 16%) | 0.0000, 0.9748, 0.0000 | 0.0000 | 0.4599 | 0.0000 | allowed |
| 1.804 | V2 (Au d 74% and O p 11%) | C4 (V d 69% and O p 18%) | 0.0042, 0.0000, 0.3466 | 0.0020 | 0.0000 | 0.1641 | allowed |

The lowest transition, at (0.4, 0, 0.5), goes from Au d 66% and O p 16% to V d 51%, Ta d 16%, O p 12% and Au d 10%. It is allowed, with f = 0.152 along x.

#### The spectrum

These are rows of VASP's imaginary part, every 0.1 eV and then every 0.5, on the 5×4×2 mesh, from just under the gap, before any shift.

```
  frequency dependent IMAGINARY DIELECTRIC FUNCTION (independent particle, no local field effects) density-density
     E(ev)      X         Y         Z
    0.800000    0.000000    0.000000    0.000000
    0.900000    0.000000    0.000000    0.000000
    1.000000    0.000219    0.000081    0.000052
    1.100000    0.014921    0.005362    0.003364
    1.200000    0.177431    0.059037    0.034881
    1.300000    0.486000    0.233119    0.109592
    1.400000    0.573896    0.909047    0.316711
    1.500000    0.767623    2.044914    0.790115
    1.600000    0.786057    3.132955    1.384768
    1.700000    0.885029    2.738943    1.926096
    1.800000    1.787148    2.816916    4.046826
    1.900000    3.146963    4.302333    7.926396
    2.000000    3.976930    6.764628    7.986736
    2.100000    3.498270   11.966764    4.607111
    2.200000    3.324495   13.564388    4.817060
    2.300000    3.219567    8.271689    6.321264
    2.400000    2.409205    6.102362    6.052466
    2.500000    1.935482    6.620111    6.765434
    2.600000    1.951414    6.971704    5.860529
    2.700000    1.837100    6.170220    4.988027
    2.800000    1.790823    6.435583    5.397005
    2.900000    2.109424    7.374583    5.298784
    3.000000    2.356257    7.334830    5.002775
    3.100000    2.286898    6.867645    5.227849
    3.200000    2.826761    6.770324    6.022851
    3.300000    2.901567    6.875247    6.836154
    3.400000    2.650880    7.589619    8.396425
    3.500000    2.815363    7.103836    8.980829
    3.600000    3.323255    6.901655    7.148086
    3.700000    3.912606    6.630547    6.188882
    3.800000    4.662177    5.971340    5.972839
    3.900000    5.682731    6.736680    6.133888
    4.000000    6.272905    6.557505    6.396913
    4.100000    6.711929    5.842324    6.545873
    4.200000    6.385375    5.942225    6.964367
    4.300000    6.669178    5.599766    6.300266
    4.400000    7.456792    5.324665    5.963526
    4.500000    8.058341    6.767513    6.161494
    4.600000    8.511725    7.827187    6.701587
    4.700000    8.431672    6.834403    6.650436
    4.800000    9.042662    6.864250    6.447264
    4.900000    9.705572    7.858525    6.672144
    5.000000   10.032665    7.683939    6.429635
    5.100000   10.384645    6.725256    6.036952
    5.200000   10.452557    6.508418    5.919914
    5.300000   11.167091    6.414984    5.854997
    5.400000   11.467261    5.559327    5.738397
    5.500000   10.646396    5.040150    6.119239
    5.600000    9.947873    5.339846    6.147036
    5.700000    9.511538    5.014339    5.617507
    5.800000    9.150144    4.612568    5.245009
    5.900000    8.747789    4.613807    5.704964
    6.000000    8.320608    4.453620    5.473704
    6.100000    8.356843    4.149724    4.422468
    6.200000    8.487994    3.993787    3.842521
    6.300000    8.434774    3.563308    3.707946
    6.400000    8.511436    3.420121    3.713002
    6.500000    8.482656    3.396041    3.913402
    6.600000    8.018186    3.525197    4.139960
    6.700000    7.950792    3.878436    4.230355
    6.800000    7.627313    3.954095    4.175968
    6.900000    7.221133    3.922257    4.013010
    7.000000    6.936023    3.857566    3.598595
    7.100000    6.537927    3.591344    3.317977
    7.200000    6.289400    3.433082    3.166661
    7.300000    5.733767    3.367652    3.091417
    7.400000    5.476106    3.009179    3.375466
    7.500000    5.476253    2.786880    3.563648
    7.600000    5.150784    2.635787    3.258947
    7.700000    4.871563    2.555558    3.093616
    7.800000    4.789555    2.447716    3.053418
    7.900000    4.735369    2.389909    3.195236
    8.000000    4.599988    2.397351    3.308821
    8.100000    4.365983    2.552258    3.286892
    8.200000    4.192666    2.583930    3.313359
    8.300000    3.925911    2.664705    3.335747
    8.400000    3.627658    2.793599    3.228576
    8.500000    3.405843    2.971107    3.030228
    8.600000    3.226715    2.970373    3.092445
    8.700000    3.042499    2.634072    2.901391
    8.800000    2.935682    2.337301    2.752634
    8.900000    2.904964    2.175034    2.800191
    9.000000    2.947057    2.122265    2.703656
    9.100000    2.901760    2.196752    2.614302
    9.200000    2.829400    2.200257    2.381472
    9.300000    2.807994    2.022475    2.178075
    9.400000    2.693583    2.050236    2.177164
    9.500000    2.517714    2.185846    2.233739
    9.600000    2.412272    2.193208    2.256367
    9.700000    2.428148    2.226127    2.252397
    9.800000    2.424953    2.392437    2.237564
    9.900000    2.292333    2.465696    2.052384
   10.000000    2.258418    2.362867    1.967352
   10.100000    2.234703    2.296296    1.961528
   10.200000    2.219656    2.300517    1.992267
   10.300000    2.179588    2.268336    2.054895
   10.400000    2.306963    2.148796    2.008926
   10.500000    2.398868    1.944712    1.998080
   10.600000    2.468317    1.871012    2.008876
   10.700000    2.366858    1.966477    1.987578
   10.800000    2.201918    2.044881    2.143591
   10.900000    2.122396    2.032421    2.321751
   11.000000    2.177404    2.015285    2.448355
   11.500000    2.253586    2.087071    2.154815
   12.000000    2.295510    2.266782    1.896042
   12.500000    1.889124    1.972048    1.888366
   13.000000    1.803493    1.772831    2.024211
   13.500000    1.669930    1.829698    2.008101
   14.000000    1.466804    1.823282    2.260319
   14.500000    1.463109    1.784245    1.604784
   15.000000    1.553576    2.052330    2.076138
   15.500000    1.467258    1.783685    1.727690
   16.000000    1.436697    1.548465    1.514543
   16.500000    1.474604    1.427639    1.396918
   17.000000    1.306467    1.356071    1.370043
   17.500000    1.316067    1.433290    1.478963
   18.000000    1.213465    1.575897    1.423711
   18.500000    1.210121    1.515071    1.419981
   19.000000    1.159811    1.567709    1.534333
   19.500000    1.280441    1.575881    1.446351
   20.000000    1.394316    1.838468    1.408411
   20.500000    1.373670    1.369597    1.678492
   21.000000    1.410749    1.449477    1.313064
   21.500000    1.369176    1.291283    1.175662
   22.000000    1.080783    1.088984    1.047821
   22.500000    1.068359    1.053460    0.943270
   23.000000    0.952436    1.050544    0.938763
   23.500000    0.873366    1.068461    0.950302
```

Every transition under 30 eV was moved up by the 0.637 eV that brings the gap to HSE06's, with its dipole kept, and ε₁ was found again. That takes the mean static permittivity from 8.17 to 7.20, with principal values from 6.85 to 7.58.

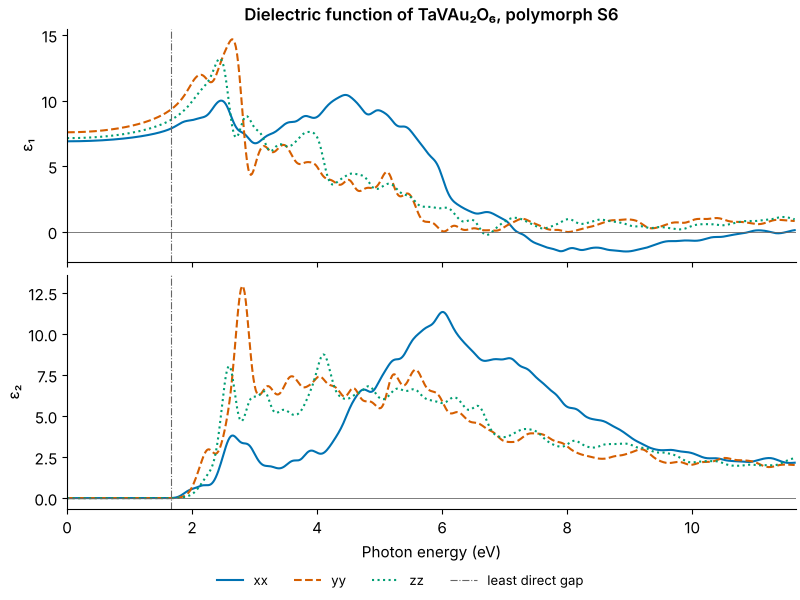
The real (top) and imaginary (bottom) diagonal parts of the dielectric tensor from independent transitions in r²SCAN+rVV10, moved up by 0.64 eV to HSE06's gap, smoothed by 0.05 eV.

The table gives the tensor that results, in the axes above, each value as a mean over 0.02 eV. The complex index is n + ik = √ε, the absorption coefficient is α = 4πk/λ, and the reflectance face on is |(√ε − 1)/(√ε + 1)|². In the table n, k and α are those of the mean of the tensor's diagonal, and R is the mean over its three principal polarisations.

| Energy (eV) | ε₁ xx | ε₁ yy | ε₁ zz | ε₁ xz | ε₂ xx | ε₂ yy | ε₂ zz | ε₂ xz | n | k | α (1/µm) | R (%) |
| --- | --- | --- | --- | --- | --- | --- | --- | --- | --- | --- | --- | --- |
| 0.0 | 6.89 | 7.58 | 7.13 | -0.10 | 0.00 | 0.00 | 0.00 | 0.00 | 2.683 | 0.000 | 0.00 | 20.9 |
| 0.5 | 6.95 | 7.68 | 7.22 | -0.10 | 0.00 | 0.00 | 0.00 | 0.00 | 2.699 | 0.000 | 0.00 | 21.1 |
| 0.7 | 7.01 | 7.79 | 7.31 | -0.10 | 0.00 | 0.00 | 0.00 | 0.00 | 2.714 | 0.000 | 0.00 | 21.3 |
| 0.8 | 7.05 | 7.86 | 7.36 | -0.10 | 0.00 | 0.00 | 0.00 | 0.00 | 2.725 | 0.000 | 0.00 | 21.4 |
| 0.9 | 7.10 | 7.94 | 7.43 | -0.10 | 0.00 | 0.00 | 0.00 | 0.00 | 2.737 | 0.000 | 0.00 | 21.6 |
| 1.0 | 7.15 | 8.04 | 7.51 | -0.10 | 0.00 | 0.00 | 0.00 | 0.00 | 2.751 | 0.000 | 0.00 | 21.8 |
| 1.1 | 7.21 | 8.15 | 7.60 | -0.11 | 0.00 | 0.00 | 0.00 | 0.00 | 2.767 | 0.000 | 0.00 | 22.0 |
| 1.2 | 7.28 | 8.28 | 7.71 | -0.11 | 0.00 | 0.00 | 0.00 | 0.00 | 2.785 | 0.000 | 0.00 | 22.2 |
| 1.3 | 7.37 | 8.44 | 7.83 | -0.11 | 0.00 | 0.00 | 0.00 | 0.00 | 2.807 | 0.000 | 0.00 | 22.5 |
| 1.4 | 7.47 | 8.62 | 7.98 | -0.11 | 0.00 | 0.00 | 0.00 | 0.00 | 2.832 | 0.000 | 0.00 | 22.8 |
| 1.5 | 7.59 | 8.84 | 8.15 | -0.11 | 0.00 | 0.00 | 0.00 | 0.00 | 2.862 | 0.000 | 0.00 | 23.2 |
| 1.6 | 7.73 | 9.10 | 8.36 | -0.10 | 0.00 | 0.00 | 0.00 | 0.00 | 2.898 | 0.000 | 0.00 | 23.7 |
| 1.7 | 7.94 | 9.44 | 8.62 | -0.09 | 0.00 | 0.00 | 0.00 | 0.00 | 2.943 | 0.000 | 0.01 | 24.2 |
| 1.8 | 8.23 | 9.90 | 8.95 | -0.07 | 0.09 | 0.03 | 0.02 | 0.03 | 3.004 | 0.008 | 0.14 | 25.0 |
| 1.9 | 8.46 | 10.52 | 9.36 | -0.08 | 0.38 | 0.14 | 0.08 | 0.08 | 3.074 | 0.033 | 0.63 | 25.9 |
| 2.0 | 8.48 | 11.40 | 9.91 | -0.10 | 0.56 | 0.59 | 0.21 | 0.13 | 3.152 | 0.072 | 1.47 | 26.8 |
| 2.1 | 8.65 | 11.99 | 10.57 | -0.18 | 0.68 | 1.64 | 0.60 | 0.18 | 3.229 | 0.151 | 3.21 | 27.7 |
| 2.2 | 8.72 | 11.92 | 11.11 | -0.24 | 0.82 | 2.83 | 1.19 | 0.15 | 3.262 | 0.247 | 5.52 | 28.3 |
| 2.3 | 9.15 | 11.15 | 11.73 | -0.25 | 0.75 | 3.00 | 1.65 | 0.20 | 3.279 | 0.275 | 6.40 | 28.6 |
| 2.4 | 9.89 | 12.06 | 13.14 | -0.44 | 1.38 | 2.53 | 2.96 | 0.39 | 3.436 | 0.333 | 8.10 | 30.4 |
| 2.5 | 10.08 | 13.51 | 13.25 | -0.95 | 2.62 | 3.69 | 6.43 | 0.13 | 3.555 | 0.597 | 15.14 | 32.5 |
| 2.6 | 9.15 | 14.51 | 9.26 | -0.81 | 3.86 | 5.65 | 8.76 | -0.55 | 3.430 | 0.888 | 23.39 | 32.9 |
| 2.7 | 7.86 | 14.85 | 6.59 | -0.21 | 3.74 | 9.85 | 5.75 | -0.52 | 3.276 | 0.984 | 26.93 | 31.0 |
| 2.8 | 7.59 | 9.54 | 8.47 | -0.37 | 3.27 | 13.93 | 4.29 | -0.11 | 3.136 | 1.142 | 32.42 | 31.3 |
| 2.9 | 7.15 | 3.84 | 8.95 | -0.62 | 3.38 | 10.42 | 5.95 | -0.44 | 2.828 | 1.164 | 34.21 | 30.6 |
| 3.0 | 6.64 | 4.90 | 7.75 | -0.36 | 2.68 | 6.36 | 6.18 | -0.62 | 2.704 | 0.938 | 28.52 | 26.3 |
| 3.1 | 6.93 | 6.54 | 7.68 | -0.30 | 2.05 | 6.21 | 6.35 | -0.70 | 2.794 | 0.871 | 27.37 | 26.5 |
| 3.2 | 7.36 | 6.44 | 6.19 | 0.05 | 1.95 | 7.02 | 6.53 | -0.77 | 2.748 | 0.940 | 30.49 | 27.2 |
| 3.3 | 7.50 | 5.91 | 6.21 | 0.18 | 1.90 | 6.44 | 5.07 | -0.48 | 2.689 | 0.831 | 27.80 | 25.6 |
| 3.4 | 7.86 | 6.49 | 6.77 | 0.05 | 1.77 | 6.23 | 5.31 | -0.33 | 2.772 | 0.800 | 27.57 | 26.2 |
| 3.5 | 8.29 | 6.70 | 6.48 | 0.03 | 1.97 | 7.07 | 5.41 | -0.45 | 2.809 | 0.857 | 30.42 | 27.1 |
| 3.6 | 8.37 | 5.75 | 6.56 | 0.13 | 2.33 | 7.54 | 5.04 | -0.35 | 2.774 | 0.896 | 32.68 | 27.3 |
| 3.7 | 8.45 | 5.03 | 7.08 | 0.05 | 2.23 | 7.02 | 5.08 | -0.29 | 2.758 | 0.866 | 32.49 | 27.1 |
| 3.8 | 8.91 | 5.33 | 7.60 | -0.03 | 2.60 | 6.66 | 5.66 | -0.32 | 2.837 | 0.877 | 33.77 | 27.8 |
| 3.9 | 8.69 | 5.28 | 7.59 | -0.05 | 2.97 | 6.89 | 6.56 | -0.47 | 2.848 | 0.961 | 37.99 | 28.5 |
| 4.0 | 8.67 | 5.07 | 7.45 | 0.07 | 2.75 | 7.44 | 7.78 | -0.57 | 2.857 | 1.049 | 42.51 | 29.6 |
| 4.1 | 9.24 | 4.09 | 5.55 | 0.26 | 2.67 | 7.28 | 9.09 | -0.58 | 2.760 | 1.150 | 47.79 | 30.5 |
| 4.2 | 9.79 | 4.01 | 3.50 | 0.30 | 3.13 | 6.83 | 7.84 | -0.47 | 2.650 | 1.120 | 47.66 | 29.9 |
| 4.3 | 10.12 | 3.70 | 3.69 | 0.44 | 3.71 | 6.82 | 6.38 | -0.55 | 2.641 | 1.067 | 46.50 | 28.9 |
| 4.4 | 10.39 | 3.49 | 4.07 | 0.71 | 4.34 | 6.17 | 6.09 | -0.30 | 2.658 | 1.041 | 46.43 | 28.3 |
| 4.5 | 10.44 | 4.18 | 4.39 | 0.56 | 5.32 | 6.31 | 5.99 | 0.04 | 2.737 | 1.073 | 48.96 | 28.6 |
| 4.6 | 10.00 | 3.32 | 4.43 | 0.35 | 6.05 | 6.89 | 6.32 | 0.04 | 2.706 | 1.186 | 55.30 | 29.7 |
| 4.7 | 9.49 | 3.04 | 4.33 | 0.33 | 6.62 | 5.96 | 6.42 | 0.04 | 2.654 | 1.193 | 56.83 | 29.0 |
| 4.8 | 8.82 | 3.41 | 4.05 | 0.19 | 6.56 | 5.90 | 6.90 | 0.11 | 2.632 | 1.226 | 59.63 | 29.1 |
| 4.9 | 9.15 | 3.25 | 3.21 | 0.08 | 6.41 | 5.84 | 6.61 | -0.07 | 2.585 | 1.216 | 60.41 | 28.9 |
| 5.0 | 9.30 | 3.64 | 3.29 | 0.25 | 7.20 | 5.31 | 6.03 | -0.16 | 2.610 | 1.184 | 60.00 | 28.2 |
| 5.1 | 9.01 | 4.79 | 3.63 | 0.25 | 7.80 | 6.02 | 6.00 | 0.02 | 2.703 | 1.223 | 63.19 | 29.1 |
| 5.2 | 8.48 | 3.97 | 3.66 | 0.13 | 8.44 | 7.78 | 6.51 | -0.08 | 2.707 | 1.399 | 73.73 | 31.4 |
| 5.3 | 7.94 | 2.53 | 3.09 | 0.30 | 8.42 | 7.20 | 6.72 | -0.16 | 2.572 | 1.448 | 77.77 | 31.5 |
| 5.4 | 8.08 | 2.88 | 2.79 | 0.29 | 8.72 | 6.69 | 6.49 | 0.08 | 2.569 | 1.420 | 77.74 | 30.9 |
| 5.5 | 7.71 | 2.90 | 2.70 | 0.12 | 9.52 | 7.57 | 6.60 | -0.06 | 2.598 | 1.520 | 84.74 | 32.3 |
| 5.6 | 7.02 | 1.54 | 2.08 | 0.29 | 9.94 | 7.94 | 6.62 | -0.13 | 2.495 | 1.637 | 92.89 | 33.7 |
| 5.7 | 6.46 | 0.69 | 1.88 | 0.32 | 10.27 | 7.01 | 6.09 | -0.01 | 2.384 | 1.634 | 94.41 | 33.3 |
| 5.8 | 5.76 | 0.79 | 1.90 | 0.30 | 10.47 | 6.50 | 5.97 | 0.00 | 2.341 | 1.632 | 95.96 | 32.7 |
| 5.9 | 5.42 | 0.53 | 1.82 | 0.38 | 10.82 | 6.48 | 5.91 | 0.01 | 2.318 | 1.669 | 99.82 | 33.2 |
| 6.0 | 4.22 | -0.07 | 1.77 | 0.37 | 11.49 | 5.95 | 5.73 | 0.17 | 2.229 | 1.732 | 105.32 | 33.8 |
| 6.1 | 2.78 | 0.17 | 1.87 | 0.36 | 10.99 | 5.11 | 5.95 | 0.16 | 2.136 | 1.720 | 106.32 | 33.0 |
| 6.2 | 2.21 | 0.56 | 1.35 | 0.38 | 10.18 | 5.23 | 6.21 | 0.41 | 2.087 | 1.727 | 108.52 | 32.9 |
| 6.3 | 1.90 | 0.16 | 0.77 | 0.02 | 9.68 | 5.20 | 5.86 | 0.51 | 1.991 | 1.737 | 110.89 | 33.3 |
| 6.4 | 1.64 | 0.11 | 0.77 | -0.18 | 9.26 | 4.73 | 5.31 | 0.25 | 1.915 | 1.680 | 108.99 | 32.1 |
| 6.5 | 1.42 | 0.30 | 1.00 | -0.07 | 8.91 | 4.59 | 5.49 | 0.04 | 1.911 | 1.656 | 109.10 | 31.5 |
| 6.6 | 1.36 | 0.15 | 0.24 | 0.05 | 8.43 | 4.56 | 5.71 | 0.04 | 1.850 | 1.685 | 112.69 | 32.4 |
| 6.7 | 1.53 | 0.09 | -0.37 | 0.09 | 8.33 | 4.23 | 4.81 | 0.09 | 1.763 | 1.641 | 111.47 | 32.0 |
| 6.8 | 1.43 | 0.11 | -0.04 | 0.08 | 8.45 | 4.09 | 3.99 | 0.13 | 1.737 | 1.586 | 109.30 | 30.6 |
| 6.9 | 1.13 | 0.05 | 0.44 | 0.08 | 8.46 | 3.72 | 3.73 | 0.19 | 1.713 | 1.548 | 108.27 | 29.2 |
| 7.0 | 0.95 | 0.38 | 0.78 | -0.04 | 8.44 | 3.42 | 3.69 | 0.23 | 1.722 | 1.505 | 106.78 | 27.7 |
| 7.1 | 0.46 | 0.62 | 1.04 | -0.11 | 8.58 | 3.41 | 3.83 | 0.15 | 1.737 | 1.519 | 109.32 | 27.6 |
| 7.2 | -0.08 | 0.88 | 1.07 | -0.17 | 8.17 | 3.44 | 4.06 | 0.08 | 1.715 | 1.523 | 111.12 | 27.7 |
| 7.3 | -0.19 | 1.02 | 0.89 | -0.12 | 7.95 | 3.74 | 4.23 | -0.08 | 1.720 | 1.543 | 114.17 | 28.4 |
| 7.4 | -0.64 | 0.78 | 0.66 | 0.01 | 7.79 | 3.97 | 4.18 | -0.06 | 1.672 | 1.590 | 119.23 | 29.6 |
| 7.5 | -0.90 | 0.58 | 0.42 | 0.03 | 7.34 | 3.93 | 4.11 | 0.00 | 1.606 | 1.596 | 121.34 | 30.1 |
| 7.6 | -1.07 | 0.37 | 0.21 | -0.03 | 7.06 | 3.91 | 3.75 | 0.01 | 1.541 | 1.593 | 122.69 | 30.4 |
| 7.7 | -1.25 | 0.14 | 0.31 | 0.00 | 6.66 | 3.70 | 3.40 | -0.10 | 1.471 | 1.560 | 121.72 | 29.9 |
| 7.8 | -1.34 | 0.14 | 0.49 | 0.10 | 6.41 | 3.45 | 3.21 | -0.04 | 1.436 | 1.517 | 119.89 | 28.9 |
| 7.9 | -1.56 | 0.11 | 0.72 | 0.06 | 5.95 | 3.41 | 3.10 | 0.00 | 1.400 | 1.483 | 118.78 | 28.4 |
| 8.0 | -1.33 | -0.07 | 1.00 | 0.07 | 5.50 | 3.16 | 3.24 | 0.00 | 1.385 | 1.432 | 116.13 | 27.8 |
| 8.1 | -1.21 | 0.03 | 0.85 | 0.07 | 5.49 | 2.85 | 3.55 | -0.02 | 1.389 | 1.427 | 117.19 | 27.6 |
| 8.2 | -1.42 | 0.16 | 0.55 | 0.14 | 5.31 | 2.69 | 3.38 | 0.00 | 1.335 | 1.421 | 118.07 | 27.5 |
| 8.3 | -1.36 | 0.31 | 0.63 | 0.13 | 4.93 | 2.59 | 3.13 | 0.09 | 1.306 | 1.359 | 114.30 | 26.1 |
| 8.4 | -1.23 | 0.39 | 0.77 | 0.04 | 4.81 | 2.49 | 3.06 | 0.10 | 1.310 | 1.319 | 112.28 | 25.1 |
| 8.5 | -1.21 | 0.55 | 0.93 | 0.06 | 4.75 | 2.40 | 3.12 | 0.03 | 1.326 | 1.290 | 111.17 | 24.3 |
| 8.6 | -1.32 | 0.72 | 0.88 | 0.13 | 4.69 | 2.38 | 3.30 | 0.10 | 1.333 | 1.297 | 113.03 | 24.5 |
| 8.7 | -1.43 | 0.88 | 0.78 | 0.04 | 4.44 | 2.49 | 3.28 | 0.18 | 1.320 | 1.290 | 113.75 | 24.7 |
| 8.8 | -1.45 | 0.87 | 0.74 | -0.04 | 4.26 | 2.58 | 3.30 | 0.15 | 1.311 | 1.290 | 115.09 | 25.0 |
| 8.9 | -1.51 | 0.93 | 0.64 | -0.07 | 4.03 | 2.62 | 3.32 | 0.12 | 1.292 | 1.285 | 115.93 | 25.3 |
| 9.0 | -1.51 | 0.93 | 0.46 | -0.12 | 3.75 | 2.75 | 3.31 | 0.06 | 1.270 | 1.286 | 117.31 | 25.9 |
| 9.1 | -1.41 | 0.87 | 0.38 | -0.10 | 3.48 | 2.90 | 3.08 | -0.03 | 1.244 | 1.266 | 116.77 | 25.7 |
| 9.2 | -1.31 | 0.57 | 0.44 | -0.06 | 3.31 | 3.02 | 3.08 | -0.06 | 1.232 | 1.272 | 118.58 | 26.0 |
| 9.3 | -1.18 | 0.25 | 0.26 | -0.01 | 3.09 | 2.77 | 3.00 | -0.11 | 1.170 | 1.263 | 119.03 | 26.2 |
| 9.4 | -1.00 | 0.26 | 0.30 | 0.07 | 2.97 | 2.42 | 2.77 | -0.08 | 1.135 | 1.200 | 114.28 | 24.5 |
| 9.5 | -0.84 | 0.39 | 0.37 | 0.08 | 2.90 | 2.23 | 2.79 | -0.04 | 1.144 | 1.154 | 111.11 | 23.0 |
| 9.6 | -0.72 | 0.56 | 0.28 | 0.09 | 2.94 | 2.12 | 2.74 | -0.02 | 1.149 | 1.131 | 110.07 | 22.2 |
| 9.7 | -0.73 | 0.72 | 0.23 | 0.11 | 2.94 | 2.16 | 2.65 | -0.01 | 1.153 | 1.121 | 110.16 | 21.9 |
| 9.8 | -0.71 | 0.69 | 0.15 | 0.16 | 2.84 | 2.23 | 2.48 | 0.06 | 1.132 | 1.112 | 110.49 | 22.0 |
| 9.9 | -0.66 | 0.66 | 0.24 | 0.08 | 2.81 | 2.08 | 2.23 | 0.17 | 1.108 | 1.072 | 107.53 | 20.8 |
| 10.0 | -0.70 | 0.88 | 0.46 | -0.05 | 2.75 | 2.00 | 2.16 | 0.12 | 1.124 | 1.025 | 103.86 | 19.6 |
| 10.1 | -0.70 | 0.99 | 0.56 | -0.06 | 2.59 | 2.15 | 2.22 | 0.02 | 1.145 | 1.013 | 103.73 | 19.6 |
| 10.2 | -0.57 | 0.95 | 0.57 | -0.01 | 2.44 | 2.21 | 2.25 | -0.04 | 1.148 | 1.002 | 103.55 | 19.3 |
| 10.3 | -0.43 | 0.99 | 0.57 | 0.07 | 2.42 | 2.20 | 2.25 | -0.02 | 1.161 | 0.986 | 102.89 | 18.6 |
| 10.4 | -0.41 | 1.06 | 0.53 | 0.06 | 2.44 | 2.31 | 2.26 | 0.04 | 1.176 | 0.994 | 104.74 | 18.8 |
| 10.5 | -0.40 | 0.93 | 0.46 | 0.02 | 2.33 | 2.47 | 2.12 | 0.03 | 1.154 | 1.000 | 106.39 | 19.1 |
| 10.6 | -0.28 | 0.76 | 0.57 | 0.02 | 2.27 | 2.41 | 1.99 | 0.01 | 1.140 | 0.974 | 104.64 | 18.1 |
| 10.7 | -0.20 | 0.75 | 0.68 | 0.02 | 2.24 | 2.30 | 1.97 | -0.01 | 1.144 | 0.948 | 102.83 | 17.3 |
| 10.8 | -0.13 | 0.74 | 0.78 | 0.04 | 2.24 | 2.31 | 1.98 | -0.07 | 1.160 | 0.937 | 102.62 | 16.8 |
| 10.9 | -0.05 | 0.68 | 0.82 | 0.14 | 2.18 | 2.27 | 2.04 | -0.07 | 1.162 | 0.932 | 102.91 | 16.6 |
| 11.0 | 0.10 | 0.59 | 0.79 | 0.20 | 2.25 | 2.21 | 2.03 | 0.01 | 1.165 | 0.930 | 103.63 | 16.4 |
| 11.1 | 0.10 | 0.56 | 0.86 | 0.21 | 2.37 | 2.01 | 1.99 | 0.10 | 1.160 | 0.915 | 102.98 | 16.0 |
| 11.2 | 0.04 | 0.71 | 0.90 | 0.14 | 2.45 | 1.88 | 2.02 | 0.19 | 1.170 | 0.903 | 102.55 | 15.5 |
| 11.3 | -0.11 | 0.89 | 0.97 | 0.04 | 2.42 | 1.91 | 1.98 | 0.17 | 1.177 | 0.895 | 102.47 | 15.5 |
| 11.4 | -0.14 | 0.91 | 1.12 | 0.02 | 2.26 | 2.03 | 2.07 | 0.12 | 1.191 | 0.890 | 102.79 | 15.7 |
| 11.5 | -0.04 | 0.86 | 1.11 | 0.01 | 2.15 | 2.04 | 2.26 | 0.10 | 1.202 | 0.895 | 104.34 | 15.7 |
| 11.6 | 0.09 | 0.82 | 0.99 | 0.02 | 2.14 | 2.03 | 2.42 | 0.04 | 1.208 | 0.908 | 106.75 | 15.8 |
| 12.0 | 0.12 | 1.08 | 0.67 | 0.11 | 2.21 | 1.93 | 2.20 | 0.20 | 1.189 | 0.891 | 108.34 | 15.3 |
| 12.5 | 0.11 | 0.76 | 0.62 | -0.07 | 2.19 | 2.18 | 1.93 | 0.22 | 1.152 | 0.911 | 115.46 | 15.8 |
| 13.0 | -0.26 | 0.36 | 0.69 | -0.18 | 2.05 | 2.25 | 2.05 | 0.15 | 1.094 | 0.967 | 127.47 | 18.3 |
| 13.5 | -0.02 | 0.68 | 0.91 | -0.18 | 1.78 | 1.66 | 1.92 | -0.02 | 1.092 | 0.818 | 111.96 | 14.3 |
| 14.0 | 0.06 | 0.78 | 0.91 | -0.11 | 1.64 | 1.75 | 1.92 | -0.03 | 1.106 | 0.799 | 113.44 | 13.7 |
| 14.5 | 0.09 | 0.89 | 0.78 | -0.11 | 1.52 | 1.73 | 2.25 | -0.13 | 1.120 | 0.818 | 120.21 | 14.1 |
| 15.0 | 0.18 | 0.79 | 0.34 | 0.02 | 1.53 | 1.82 | 1.76 | -0.06 | 1.048 | 0.812 | 123.46 | 14.1 |
| 15.5 | 0.37 | 0.82 | 0.65 | 0.02 | 1.52 | 1.70 | 1.91 | -0.01 | 1.103 | 0.776 | 121.90 | 12.4 |
| 16.0 | 0.27 | 0.49 | 0.39 | 0.05 | 1.47 | 1.79 | 1.71 | 0.01 | 1.019 | 0.812 | 131.61 | 14.0 |
| 16.5 | 0.37 | 0.53 | 0.49 | -0.02 | 1.33 | 1.50 | 1.49 | 0.03 | 0.995 | 0.724 | 121.13 | 11.7 |
| 17.0 | 0.33 | 0.46 | 0.20 | -0.01 | 1.45 | 1.54 | 1.62 | -0.04 | 0.975 | 0.789 | 135.88 | 13.8 |
| 17.5 | 0.26 | 0.54 | 0.47 | 0.00 | 1.33 | 1.35 | 1.33 | -0.02 | 0.955 | 0.700 | 124.22 | 11.5 |
| 18.0 | 0.30 | 0.71 | 0.61 | -0.01 | 1.33 | 1.41 | 1.46 | -0.07 | 1.010 | 0.693 | 126.35 | 10.9 |
| 18.5 | 0.30 | 0.65 | 0.52 | 0.01 | 1.22 | 1.56 | 1.43 | -0.03 | 0.994 | 0.706 | 132.36 | 11.4 |
| 19.0 | 0.37 | 0.49 | 0.51 | 0.01 | 1.19 | 1.59 | 1.42 | 0.00 | 0.982 | 0.712 | 137.12 | 11.5 |
| 19.5 | 0.38 | 0.58 | 0.51 | -0.01 | 1.14 | 1.53 | 1.57 | -0.04 | 0.997 | 0.709 | 140.07 | 11.3 |
| 20.0 | 0.44 | 0.51 | 0.36 | 0.06 | 1.27 | 1.57 | 1.47 | -0.04 | 0.983 | 0.729 | 147.73 | 11.9 |
| 20.5 | 0.46 | 0.31 | 0.35 | 0.08 | 1.34 | 2.15 | 1.43 | -0.01 | 1.013 | 0.808 | 167.94 | 13.8 |
| 21.0 | 0.33 | 0.09 | 0.34 | 0.01 | 1.40 | 1.37 | 1.70 | 0.05 | 0.939 | 0.793 | 168.85 | 14.6 |
| 21.5 | 0.23 | 0.22 | 0.03 | -0.01 | 1.37 | 1.39 | 1.34 | 0.02 | 0.877 | 0.780 | 170.01 | 15.2 |
| 22.0 | 0.11 | -0.03 | 0.01 | -0.02 | 1.33 | 1.34 | 1.21 | 0.03 | 0.814 | 0.794 | 177.15 | 17.0 |
| 22.5 | -0.07 | -0.02 | 0.02 | -0.01 | 1.19 | 1.10 | 1.08 | 0.02 | 0.741 | 0.758 | 172.76 | 17.8 |
| 23.0 | -0.01 | 0.06 | 0.08 | -0.02 | 1.14 | 1.09 | 0.98 | 0.03 | 0.746 | 0.716 | 166.94 | 16.2 |
| 23.5 | -0.06 | 0.12 | 0.15 | -0.03 | 1.00 | 1.00 | 0.94 | 0.01 | 0.725 | 0.675 | 160.71 | 15.6 |
| 24.0 | -0.05 | 0.11 | 0.22 | -0.02 | 0.88 | 1.09 | 0.93 | -0.01 | 0.729 | 0.662 | 161.08 | 15.2 |

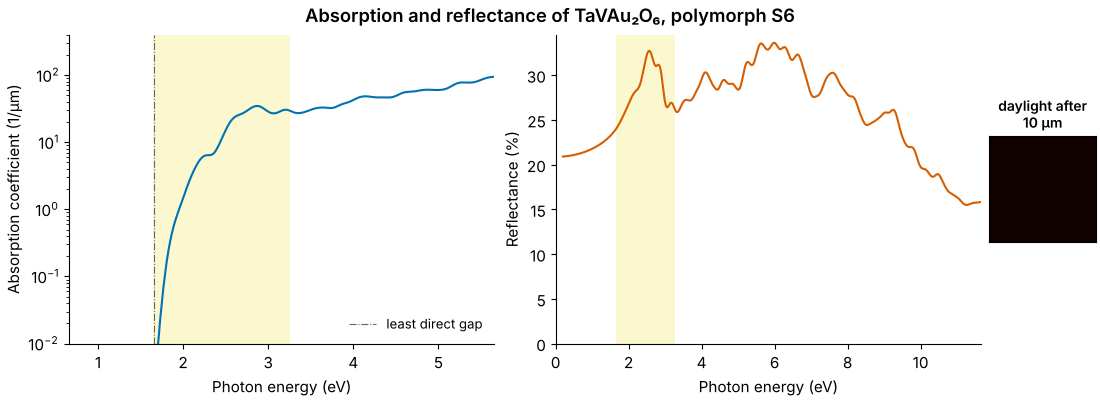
The absorption coefficient of the mean permittivity (left), and the reflectance face on as a mean over polarisations, smoothed by 0.05 eV (middle), moved up by 0.64 eV to HSE06's gap. Yellow marks the visible range. The square is the colour of daylight after 10 µm of the crystal, with no loss to reflection.

Daylight that has passed 10 µm of the crystal has the CIELAB coordinates L* 1, a* 5, b* 1, which is black. With no shift it has L* 0, a* 0, b* 0, which is black. Daylight and the eye are the CIE's standards, D65 and the observer of 1931.

These are the most prominent peaks of the mean ε₂ between bands below 12 eV, after smoothing by 0.1 eV. The shares are those of the transitions within 0.25 eV of each, by the shells on which they start and end.

| Energy (eV) | ε₂ | Largest shares |
| --- | --- | --- |
| 2.80 | 6.66 | Au d → V d 40%, Au d → O p 11% and O p → V d 10% |
| 5.60 | 7.93 | O p → V d 20%, Au d → V d 19% and Au d → Ta d 10% |

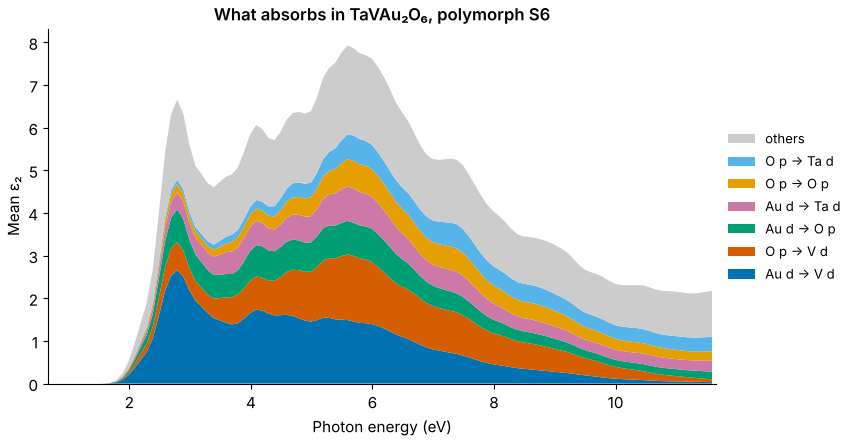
The mean ε₂, moved up by 0.64 eV to HSE06's gap, smoothed by 0.1 eV and split by the shells on which its transitions start and end. The shares are those at the coarser mesh's points, by the states' weights in the atoms' spheres.

#### Energy loss and films

A fast electron loses energy in proportion to −Im(1/ε), which peaks at a plasmon, where ε₁ passes through zero. A peak at which ε₁ stays far from zero comes from transitions between bands, and the main plasmon can lie above the range shown. Local fields, which are left out, move such peaks, and transitions above 30 eV count here only by their static part. The curve is highest near the end of its range, and isn't reliable there, since local fields can damp such a rise strongly and the calculated bands are running out.

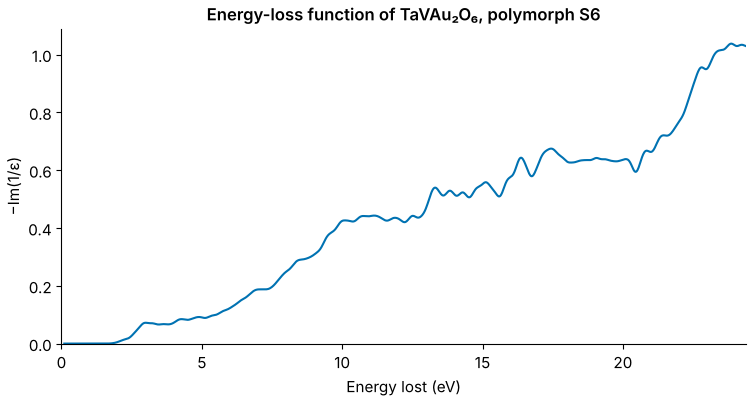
The loss function of the mean permittivity, as fast electrons would see it at small angles, moved up by 0.64 eV to HSE06's gap, smoothed by 0.1 eV.

A free-standing film of thickness d passes the share |(1 − r²) e^(iδ) / (1 − r² e^(2iδ))|² of the light, with r = (√ε − 1)/(√ε + 1) and δ = 2π √ε d/λ. The table gives it in %, for the mean permittivity.

| Wavelength (nm) | 50 nm | 200 nm | 1000 nm |
| --- | --- | --- | --- |
| 193 | 0.4 | 0.0 | 0.0 |
| 248 | 3.2 | 0.0 | 0.0 |
| 355 | 14.2 | 0.1 | 0.0 |
| 405 | 15.7 | 0.3 | 0.0 |
| 486 | 17.6 | 0.9 | 0.0 |
| 589 | 29.5 | 28.5 | 1.9 |
| 656 | 34.4 | 67.0 | 26.1 |
| 1064 | 56.1 | 97.2 | 62.2 |
| 1550 | 72.3 | 52.7 | 41.9 |
| 2500 | 87.0 | 43.6 | 76.4 |

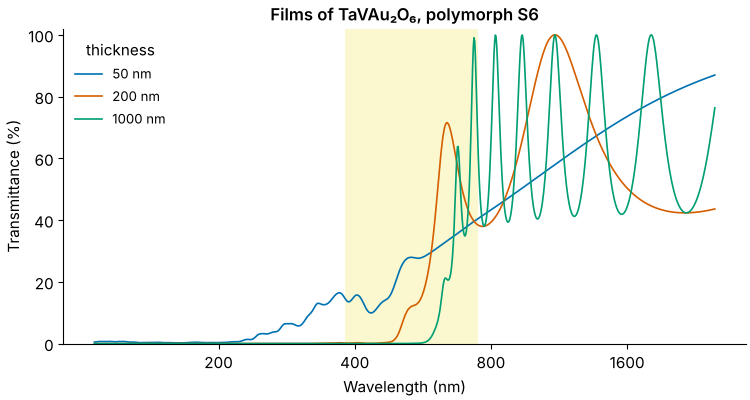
The transmittance of free-standing films of fine grains, with their interference fringes, moved up by 0.64 eV to HSE06's gap. Yellow marks the visible range.

#### Refractive index

Under the gap the principal indices are the roots of the tensor's eigenvalues, and the birefringence is the greatest less the least. The lattice's part, which lowers the index in the infrared, is left out.

| Wavelength (nm) | Least | Middle | Greatest | Mean | Birefringence |
| --- | --- | --- | --- | --- | --- |
| 1064 | 2.689 | 2.774 | 2.869 | 2.778 | 0.180 |
| 1550 | 2.649 | 2.719 | 2.803 | 2.724 | 0.154 |
| 2500 | 2.630 | 2.692 | 2.771 | 2.698 | 0.141 |
| 5000 | 2.621 | 2.680 | 2.757 | 2.686 | 0.136 |

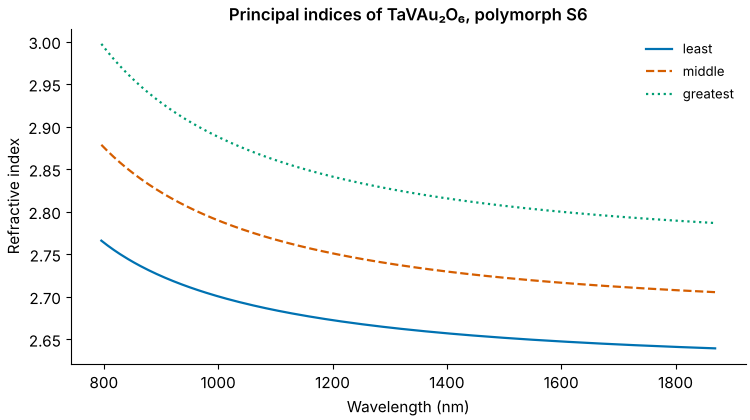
The three principal refractive indices where the crystal doesn't absorb by direct transitions, moved up by 0.64 eV to HSE06's gap. The lattice's part is left out.

Up to 1.24 eV the mean permittivity fits Sellmeier's form n² = 4.2697 + 2.9288 λ²/(λ² − 0.17134), with λ in µm, and misses by 1.6e-04 as a root mean square. From it come the group index, n − λ dn/dλ, and the dispersion of the group velocity, λ³/(2πc²) d²n/dλ². The lattice's part, which turns the dispersion negative in the infrared, is left out.

| Wavelength (nm) | Index | Group index | Dispersion (fs²/mm) |
| --- | --- | --- | --- |
| 1064 | 2.779 | 3.000 | 1517 |
| 1550 | 2.725 | 2.813 | 799 |
| 2500 | 2.698 | 2.730 | 432 |

#### Excitons

The band structure's run gave the edges' curvatures along x, y and z, as inverse masses in units of the free electron's: 0.231, 2.866, 0.394 for holes and 0.100, 0.777, 0.100 for electrons. Their means are 1.164 and 0.326, so the reduced mass is μ = 1/(1.164 + 0.326) = 0.671. With the electronic permittivity ε = 7.20, the hydrogen model binds an exciton by 13.606 eV × μ/ε² = 176 meV, at a radius of 0.529 Å × ε/μ = 5.7 Å. That radius is under 8 Å, the least at which the model is trusted here, so the number only says that the exciton is tightly bound.

#### As a solar absorber

A film of thickness d with a mirror behind it absorbs the share 1 − exp(−2αd) of each energy in the standard spectrum AM1.5G (ASTM G173, 1000 W/m²), which gives its short-circuit current J. Its dark current is taken as the emission of a perfect absorber with its gap of 1.6582 eV, without spin–orbit coupling, at 300 K: J₀ = 2πq (kT)³ (x² + 2x + 2) exp(−x)/(h³c²) = 1.62e-22 mA/cm², with q the electron's charge and x the gap over kT. So a weak edge lowers the current, and isn't allowed to raise the open-circuit voltage, V = kT ln(J/J₀ + 1)/q. The efficiency is the greatest power on the diode's curve, J × V × the fill factor, over the sunlight's. All the sunlight above the gap would give 23.8 mA/cm² and 29.8%, which is Shockley and Queisser's limit. Defects, reflection and transport are left out.

| Thickness (nm) | J (mA/cm²) | Share of the light above the gap (%) | V (V) | Fill factor | Efficiency (%) |
| --- | --- | --- | --- | --- | --- |
| 50 | 9.50 | 40 | 1.355 | 0.907 | 11.7 |
| 100 | 12.03 | 51 | 1.361 | 0.907 | 14.9 |
| 200 | 14.29 | 60 | 1.366 | 0.907 | 17.7 |
| 500 | 16.70 | 70 | 1.370 | 0.908 | 20.8 |
| 1000 | 18.16 | 76 | 1.372 | 0.908 | 22.6 |
| 2000 | 19.36 | 81 | 1.374 | 0.908 | 24.1 |
| 5000 | 20.57 | 86 | 1.375 | 0.908 | 25.7 |

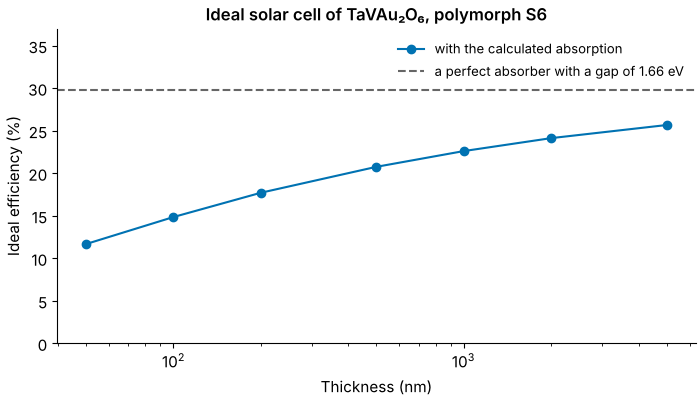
An ideal solar cell's efficiency against the film's thickness, with two passes of the light and a perfect absorber's dark current.

#### Error bars

Each value was found again from the coarser mesh's spectrum, and with the gap raised by its own error bar. Its error bar is the root of the sum of the two changes' squares. That covers the sampling of the Brillouin zone alone. The last column has each value with r²SCAN+rVV10's own gap, and so shows how much it hangs on the functional. Neither covers excitons, local fields or the lattice's motion.

|  | Finer mesh | Coarser mesh | Gap raised by its error bar | ± | With no shift |
| --- | --- | --- | --- | --- | --- |
| Mean electronic permittivity after the shift | 7.198 | 7.073 | 7.175 | 0.127 | 8.166 |
| Least principal permittivity | 6.854 | 6.824 | 6.835 | 0.035 | 7.640 |
| Greatest principal permittivity | 7.576 | 7.246 | 7.549 | 0.332 | 8.712 |
| Mean index at 1064 nm | 2.7776 | 2.7478 | 2.7717 | 0.0304 | – |
| Birefringence at 1064 nm without local fields | 0.1800 | 0.1130 | 0.1779 | 0.0671 | – |
| Energy at which absorption first reaches 1 per µm (eV) | 1.952 | 2.043 | 1.969 | 0.092 | 1.365 |
| Absorption 0.5 eV above the least direct gap (1/µm) | 4.55 | 3.57 | 4.59 | 0.98 | 3.15 |
| Absorption 1 eV above the least direct gap (1/µm) | 25.61 | 27.03 | 25.79 | 1.43 | 19.18 |
| Ideal solar efficiency of a 500 nm film (%) | 20.76 | 17.62 | 20.50 | 3.14 | 23.63 |
| Ideal solar efficiency of a 2 µm film (%) | 24.13 | 19.77 | 23.85 | 4.37 | 26.73 |
| Solar limit of a perfect absorber with the same gap (%) | 29.77 | 29.77 | 29.40 | 0.37 | 31.67 |
| Reflectance at 589 nm (%) | 27.76 | 27.29 | 27.59 | 0.50 | 31.05 |

The error bar of HSE06's gaps is the 0.0183 eV between its two meshes, and covers the mesh alone.

#### Limits

The shift rests on HSE06. Another hybrid can give another gap, which the error bars don't cover.

The exciton's radius is too small for the hydrogen model, so its binding is only a rough size.

Local fields differ between the axes, so they can change the birefringence by far more than its error bar here. A self-consistent response to a field includes them, and this spectrum doesn't.

Gaussians at a few k-points give the absorption just above the edge as separate bumps, and what they spill under the least direct gap is cut from ε₂ but kept in ε₁. So the onset and any thin film's efficiency are rough.





Further known sources of error: the limited number of empty bands; the mesh of k-points or wave vectors.

## Carrier masses of TaVAu2O6 (S6)

The bands are VASP's, in r²SCAN, with a Hubbard U where the polymorph has one.

The values are those of state S6, which stands for the polymorph.

### The bands

The cell, in Å, is the one relaxed in r²SCAN+rVV10, with 40 atoms. Tensors below are in its Cartesian frame, directions in square brackets are the nearest short multiples of its vectors, within 8°, and k-points are fractions of its reciprocal vectors.

```
    0.5816     0.0000    -5.3035
    0.0000    -5.8048     0.0000
  -17.4132     2.9024     0.0056
```

The density was found in r²SCAN without spin–orbit coupling, in VASP, with plane waves to 500 eV on a 5×5×5 mesh. rVV10, which serves the forces, is left out.

VASP printed these iterations, with the energy, its change and the residuals:

```
       N       E                     dE             d eps       ncg     rms          rms(c)
DAV:   1    -0.893211089790E+03   -0.89321E+03   -0.16169E+01 32456   0.448E+01    0.743E+01
DAV:   2    -0.894104081862E+03   -0.89299E+00   -0.13661E+01 33616   0.558E+01    0.491E+01
DAV:   3    -0.906778931337E+03   -0.12675E+02   -0.44049E+01 31808   0.148E+02    0.336E+01
DAV:   4    -0.893633446869E+03    0.13145E+02   -0.12762E+01 32976   0.354E+01    0.145E+01
DAV:   5    -0.891289548427E+03    0.23439E+01   -0.18719E+00 33400   0.153E+01    0.951E+00
DAV:   6    -0.890292061076E+03    0.99749E+00   -0.73729E-01 34480   0.981E+00    0.586E+00
DAV:   7    -0.889912887266E+03    0.37917E+00   -0.34424E-01 35696   0.723E+00    0.348E+00
DAV:   8    -0.889766817030E+03    0.14607E+00   -0.19691E-01 35592   0.528E+00    0.142E+00
DAV:   9    -0.889754336952E+03    0.12480E-01   -0.64647E-02 34248   0.214E+00    0.807E-01
DAV:  10    -0.889749785954E+03    0.45510E-02   -0.20289E-02 33296   0.116E+00    0.423E-01
DAV:  11    -0.889749116359E+03    0.66959E-03   -0.10843E-02 32168   0.101E+00    0.187E-01
DAV:  12    -0.889749459899E+03   -0.34354E-03   -0.28461E-03 30184   0.653E-01    0.182E-01
DAV:  13    -0.889749616596E+03   -0.15670E-03   -0.12891E-03 25184   0.596E-01    0.132E-01
DAV:  14    -0.889749391235E+03    0.22536E-03   -0.35623E-04 18480   0.366E-01    0.745E-02
DAV:  15    -0.889749391567E+03   -0.33230E-06   -0.88426E-05 13904   0.101E-01    0.543E-02
DAV:  16    -0.889749398130E+03   -0.65626E-05   -0.45878E-05 13616   0.860E-02
   1 F= -.88974940E+03 E0= -.88974940E+03  d E =-.104666E-19
```

Transport needs the bands' slopes within a few kT of each edge, which a uniform mesh smooths over where a valley is narrow. So the levels were found on an 8×8×8 mesh. No band bends sharply enough near an edge to need a finer spacing there. The mesh has 150 distinct k-points. 6 valence and 13 conduction bands come within 1.2 eV of the edges, and BoltzTraP2 fitted each by a Fourier series that reaches 256 Å in real space. The density, the levels and the fit took 10506 s on 16 CPUs (AMD EPYC).

These are the levels in eV that VASP returned at those k-points, beginning with the nearest to either edge. V1 is the highest valence level and C1 the lowest conduction level.

| k | V3 | V2 | V1 | C1 | C2 | C3 |
| --- | --- | --- | --- | --- | --- | --- |
| (0.5, 0, 0.5) | 4.9279 | 5.0667 | 5.2340 | 6.2020 | 6.3969 | 6.5247 |
| (0.5, 0, 0.375) | 4.9223 | 5.0691 | 5.2322 | 6.2033 | 6.3949 | 6.5215 |
| (0.375, 0, −0.25) | 4.8620 | 5.0099 | 5.1537 | 6.1890 | 6.3951 | 6.5126 |
| (0.375, 0, −0.375) | 4.8758 | 5.0047 | 5.1573 | 6.1907 | 6.3981 | 6.5166 |
| (0.5, 0, 0.25) | 4.9065 | 5.0751 | 5.2278 | 6.2058 | 6.3928 | 6.5115 |
| (0.375, 0, −0.125) | 4.8417 | 5.0172 | 5.1481 | 6.1923 | 6.3907 | 6.4994 |
| (0.5, 0, 0.125) | 4.8847 | 5.0811 | 5.2233 | 6.2075 | 6.3949 | 6.4981 |
| (0.375, 0, 0.5) | 4.8799 | 5.0044 | 5.1570 | 6.1969 | 6.3954 | 6.5090 |
| (0.5, 0, 0) | 4.8700 | 5.0836 | 5.2213 | 6.2079 | 6.3973 | 6.4911 |
| (0.375, 0, 0) | 4.8246 | 5.0224 | 5.1435 | 6.1993 | 6.3847 | 6.4878 |
| (0.375, 0, 0.375) | 4.8734 | 5.0091 | 5.1530 | 6.2048 | 6.3861 | 6.4984 |
| (0.375, 0, 0.125) | 4.8364 | 5.0221 | 5.1432 | 6.2068 | 6.3783 | 6.4851 |
| (0.25, 0, −0.25) | 4.7790 | 4.9217 | 5.0420 | 6.2078 | 6.4099 | 6.5217 |
| (0.25, 0, −0.125) | 4.7601 | 4.9279 | 5.0370 | 6.2081 | 6.3985 | 6.5273 |
| (0.375, 0, 0.25) | 4.8575 | 5.0164 | 5.1473 | 6.2094 | 6.3778 | 6.4900 |
| (0.25, 0, −0.375) | 4.7911 | 4.9179 | 5.0448 | 6.2153 | 6.4103 | 6.5125 |
| (0.25, 0, 0) | 4.7396 | 4.9332 | 5.0325 | 6.2165 | 6.3824 | 6.5256 |
| (0.25, 0, 0.5) | 4.7940 | 4.9184 | 5.0442 | 6.2278 | 6.3943 | 6.5103 |
| (0.25, 0, 0.125) | 4.7506 | 4.9338 | 5.0317 | 6.2304 | 6.3666 | 6.5220 |
| (0.375, 0.125, −0.25) | 4.4866 | 4.8809 | 4.9879 | 6.2366 | 6.3845 | 6.4818 |
| (0.375, 0.125, −0.375) | 4.4987 | 4.8705 | 4.9979 | 6.2380 | 6.3849 | 6.4946 |
| (0.375, 0.125, −0.125) | 4.4713 | 4.8927 | 4.9762 | 6.2388 | 6.3823 | 6.4696 |
| (0.25, 0, 0.375) | 4.7873 | 4.9229 | 5.0404 | 6.2395 | 6.3715 | 6.5142 |
| (0.25, 0, 0.25) | 4.7718 | 4.9293 | 5.0352 | 6.2413 | 6.3599 | 6.5185 |
| (0.375, 0.125, 0.5) | 4.5048 | 4.8662 | 5.0021 | 6.2421 | 6.3842 | 6.4976 |
| (0.5, 0.125, 0) | 4.6000 | 4.8490 | 4.9320 | 6.2435 | 6.4039 | 6.4416 |
| (0.375, 0.125, 0) | 4.4664 | 4.8978 | 4.9712 | 6.2443 | 6.3769 | 6.4644 |
| (0.5, 0.125, 0.125) | 4.6219 | 4.8431 | 4.9370 | 6.2464 | 6.3967 | 6.4560 |
| (0.375, 0.125, 0.375) | 4.5037 | 4.8693 | 4.9991 | 6.2475 | 6.3802 | 6.4869 |
| (0.5, 0.125, 0.25) | 4.6401 | 4.8355 | 4.9433 | 6.2498 | 6.3939 | 6.4708 |
| (0.375, 0.125, 0.125) | 4.4815 | 4.8909 | 4.9781 | 6.2501 | 6.3723 | 6.4667 |
| (0.375, 0.125, 0.25) | 4.4955 | 4.8788 | 4.9899 | 6.2513 | 6.3741 | 6.4745 |
| (0.5, 0.125, 0.375) | 4.6501 | 4.8305 | 4.9472 | 6.2517 | 6.3950 | 6.4798 |
| (0.25, 0.125, −0.25) | 4.3779 | 4.8728 | 4.9722 | 6.2636 | 6.3933 | 6.5319 |
| (0.25, 0.125, −0.375) | 4.3867 | 4.8620 | 4.9832 | 6.2646 | 6.3987 | 6.5257 |
| (0.25, 0.125, −0.125) | 4.3666 | 4.8864 | 4.9588 | 6.2693 | 6.3839 | 6.5334 |
| (0.25, 0.125, 0.5) | 4.3907 | 4.8580 | 4.9877 | 6.2716 | 6.3979 | 6.5177 |
| (0.25, 0.125, 0) | 4.3616 | 4.8934 | 4.9523 | 6.2814 | 6.3713 | 6.5313 |
| (0.25, 0.125, 0.375) | 4.3893 | 4.8617 | 4.9845 | 6.2828 | 6.3859 | 6.5151 |
| (0.25, 0.125, 0.125) | 4.3720 | 4.8857 | 4.9605 | 6.2940 | 6.3616 | 6.5263 |
| (0.25, 0.125, 0.25) | 4.3827 | 4.8722 | 4.9742 | 6.2940 | 6.3681 | 6.5197 |
| (0.5, 0.25, −0.125) | 4.0472 | 4.2835 | 4.2938 | 6.2992 | 6.3932 | 6.4666 |
| (0.5, 0.25, 0) | 4.0643 | 4.2781 | 4.2990 | 6.3037 | 6.3918 | 6.4703 |
| (0.5, 0.25, 0.125) | 4.0802 | 4.2706 | 4.3060 | 6.3154 | 6.3875 | 6.4794 |
| (0.375, 0.25, −0.125) | 3.7370 | 4.5741 | 4.6050 | 6.3159 | 6.3935 | 6.4836 |
| (0.375, 0.25, 0.375) | 3.7307 | 4.5383 | 4.6407 | 6.3164 | 6.3918 | 6.5198 |
| (0.375, 0.25, −0.25) | 3.7350 | 4.5599 | 4.6190 | 6.3164 | 6.3922 | 6.4888 |
| (0.375, 0.25, 0.5) | 3.7302 | 4.5388 | 4.6399 | 6.3175 | 6.3892 | 6.5174 |
| (0.375, 0.25, 0.25) | 3.7329 | 4.5451 | 4.6342 | 6.3181 | 6.3894 | 6.5059 |
| (0.375, 0.25, −0.375) | 3.7322 | 4.5465 | 4.6322 | 6.3182 | 6.3883 | 6.5015 |
| (0.375, 0.25, 0) | 3.7370 | 4.5723 | 4.6070 | 6.3186 | 6.3887 | 6.4854 |
| (0.375, 0.25, 0.125) | 3.7353 | 4.5577 | 4.6217 | 6.3203 | 6.3858 | 6.4933 |
| (0.125, 0, −0.125) | 4.6983 | 4.8885 | 4.9817 | 6.3290 | 6.4745 | 6.5259 |
| (0.5, 0.25, 0.25) | 4.0910 | 4.2652 | 4.3109 | 6.3292 | 6.3814 | 6.4878 |
| (0.125, 0, 0) | 4.6758 | 4.8908 | 4.9794 | 6.3299 | 6.4559 | 6.5452 |
| (0.25, 0.25, 0.375) | 4.0359 | 4.6815 | 4.7960 | 6.3326 | 6.4565 | 6.5530 |
| (0.5, 0.375, −0.25) | 3.6550 | 3.7483 | 3.7683 | 6.3335 | 6.4219 | 6.4713 |
| (0.125, 0, −0.25) | 4.7175 | 4.8849 | 4.9854 | 6.3350 | 6.4918 | 6.5069 |
| (0.25, 0.25, 0.5) | 4.0318 | 4.6818 | 4.7951 | 6.3354 | 6.4406 | 6.5534 |
| (0.5, 0.25, 0.375) | 4.0949 | 4.2633 | 4.3126 | 6.3360 | 6.3779 | 6.4895 |
| (0.125, 0, 0.125) | 4.6905 | 4.8902 | 4.9799 | 6.3372 | 6.4425 | 6.5582 |
| (0.5, 0.375, 0) | 3.6709 | 3.7498 | 3.7670 | 6.3407 | 6.4252 | 6.4589 |
| (0.25, 0.25, 0.25) | 4.0398 | 4.6891 | 4.7887 | 6.3416 | 6.4582 | 6.5382 |
| (0.125, 0, −0.375) | 4.7296 | 4.8821 | 4.9881 | 6.3453 | 6.4713 | 6.5252 |
| (0.375, 0.375, 0.25) | 3.7454 | 4.2238 | 4.2927 | 6.3470 | 6.4661 | 6.4927 |
| (0.25, 0.25, −0.375) | 4.0305 | 4.6904 | 4.7864 | 6.3479 | 6.4240 | 6.5406 |
| (0.125, 0, 0.25) | 4.7117 | 4.8871 | 4.9830 | 6.3481 | 6.4347 | 6.5643 |
| (0.375, 0.375, 0.375) | 3.7378 | 4.2200 | 4.2959 | 6.3495 | 6.4520 | 6.5067 |
| (0.5, 0.375, 0.125) | 3.6842 | 3.7522 | 3.7652 | 6.3515 | 6.4258 | 6.4444 |
| (0.5, 0.5, 0.25) | 3.4766 | 3.5440 | 3.5802 | 6.3521 | 6.4154 | 6.4629 |
| (0.375, 0.375, 0.125) | 3.7503 | 4.2328 | 4.2845 | 6.3535 | 6.4478 | 6.4943 |
| (0.5, 0.5, 0.125) | 3.4798 | 3.5451 | 3.5796 | 6.3537 | 6.4163 | 6.4576 |
| (0.125, 0, 0.5) | 4.7328 | 4.8816 | 4.9886 | 6.3548 | 6.4479 | 6.5471 |
| (0.5, 0.5, 0) | 3.4822 | 3.5462 | 3.5791 | 6.3556 | 6.4172 | 6.4528 |
| (0.125, 0, 0.375) | 4.7266 | 4.8836 | 4.9866 | 6.3563 | 6.4348 | 6.5612 |
| (0.5, 0.375, 0.25) | 3.6912 | 3.7543 | 3.7635 | 6.3594 | 6.4200 | 6.4410 |
| (0.25, 0.25, 0.125) | 4.0415 | 4.7031 | 4.7748 | 6.3596 | 6.4411 | 6.5268 |
| (0.375, 0.375, 0.5) | 3.7320 | 4.2221 | 4.2937 | 6.3600 | 6.4278 | 6.5142 |
| (0.375, 0.375, −0.125) | 3.7499 | 4.2539 | 4.2637 | 6.3605 | 6.4375 | 6.4938 |
| (0.375, 0.375, 0) | 3.7519 | 4.2453 | 4.2725 | 6.3607 | 6.4351 | 6.4923 |
| (0.375, 0.375, −0.25) | 3.7448 | 4.2418 | 4.2752 | 6.3613 | 6.4337 | 6.4983 |
| (0.25, 0.25, −0.25) | 4.0333 | 4.7051 | 4.7717 | 6.3640 | 6.4168 | 6.5239 |
| (0.25, 0.375, 0.375) | 4.2513 | 4.5127 | 4.6075 | 6.3647 | 6.5179 | 6.5962 |
| (0.375, 0.375, −0.375) | 3.7376 | 4.2298 | 4.2864 | 6.3656 | 6.4215 | 6.5057 |
| (0.25, 0.375, 0.25) | 4.2579 | 4.5156 | 4.6048 | 6.3667 | 6.5448 | 6.5735 |
| (0.375, 0.5, 0.25) | 3.9739 | 4.0010 | 4.0291 | 6.3672 | 6.4576 | 6.4921 |
| (0.375, 0.5, 0.125) | 3.9689 | 4.0062 | 4.0272 | 6.3718 | 6.4442 | 6.4967 |
| (0.375, 0.5, 0.375) | 3.9802 | 3.9958 | 4.0300 | 6.3757 | 6.4358 | 6.4994 |
| (0.25, 0.25, −0.125) | 4.0374 | 4.7208 | 4.7563 | 6.3762 | 6.4178 | 6.5130 |
| (0.25, 0.25, 0) | 4.0406 | 4.7191 | 4.7584 | 6.3767 | 6.4223 | 6.5175 |
| (0.25, 0.375, 0.5) | 4.2482 | 4.5173 | 4.6035 | 6.3780 | 6.4766 | 6.5951 |
| (0.125, 0.25, 0.375) | 4.5237 | 4.7067 | 4.8132 | 6.3798 | 6.5583 | 6.6176 |
| (0.25, 0.375, 0.125) | 4.2633 | 4.5253 | 4.5958 | 6.3831 | 6.5033 | 6.5868 |
| (0.375, 0.5, 0) | 3.9739 | 4.0023 | 4.0284 | 6.3834 | 6.4224 | 6.5016 |
| (0.125, 0.25, 0.5) | 4.5214 | 4.7099 | 4.8108 | 6.3867 | 6.5335 | 6.5931 |
| (0.125, 0.25, 0.25) | 4.5234 | 4.7116 | 4.8078 | 6.3878 | 6.5598 | 6.6157 |
| (0.125, 0.125, −0.125) | 4.4328 | 4.8631 | 4.9151 | 6.3897 | 6.4741 | 6.5108 |
| (0.125, 0.125, −0.25) | 4.4395 | 4.8498 | 4.9289 | 6.3900 | 6.4750 | 6.5099 |
| (0.125, 0.125, 0.375) | 4.4391 | 4.8343 | 4.9456 | 6.3915 | 6.4613 | 6.5724 |
| (0.125, 0.125, −0.375) | 4.4436 | 4.8384 | 4.9411 | 6.3918 | 6.4644 | 6.5324 |
| (0.125, 0.125, 0.5) | 4.4435 | 4.8327 | 4.9472 | 6.3919 | 6.4611 | 6.5572 |
| (0.125, 0.125, 0) | 4.4270 | 4.8667 | 4.9115 | 6.3924 | 6.4612 | 6.5331 |
| (0.125, 0.125, 0.25) | 4.4323 | 4.8426 | 4.9367 | 6.3928 | 6.4589 | 6.5695 |
| (0.125, 0.375, 0.375) | 4.5687 | 4.6232 | 4.7127 | 6.3930 | 6.5333 | 6.6724 |
| (0.125, 0.375, 0.25) | 4.5722 | 4.6222 | 4.7117 | 6.3939 | 6.5437 | 6.6617 |
| (0.125, 0.125, 0.125) | 4.4267 | 4.8555 | 4.9230 | 6.3942 | 6.4561 | 6.5546 |
| (0.25, 0.5, 0.25) | 4.3931 | 4.4220 | 4.4743 | 6.3979 | 6.5006 | 6.5706 |
| (0.25, 0.375, −0.375) | 4.2523 | 4.5282 | 4.5935 | 6.3991 | 6.4533 | 6.5740 |
| (0, 0.25, 0.375) | 4.6920 | 4.7271 | 4.8310 | 6.3995 | 6.5853 | 6.6811 |
| (0, 0.375, 0.25) | 4.6438 | 4.6711 | 4.7545 | 6.4043 | 6.5362 | 6.7190 |
| (0.25, 0.375, 0) | 4.2655 | 4.5396 | 4.5823 | 6.4051 | 6.4737 | 6.5632 |
| (0.25, 0.5, 0.125) | 4.3871 | 4.4278 | 4.4729 | 6.4067 | 6.4747 | 6.5940 |
| (0.25, 0.5, 0.375) | 4.3974 | 4.4182 | 4.4748 | 6.4068 | 6.4749 | 6.5905 |
| (0, 0.25, 0.25) | 4.6913 | 4.7295 | 4.8281 | 6.4070 | 6.5757 | 6.6654 |
| (0.125, 0.375, 0.5) | 4.5642 | 4.6305 | 4.7083 | 6.4073 | 6.5062 | 6.6563 |
| (0.25, 0.375, −0.25) | 4.2589 | 4.5428 | 4.5795 | 6.4075 | 6.4666 | 6.5413 |
| (0.125, 0.25, −0.375) | 4.5174 | 4.7203 | 4.8010 | 6.4076 | 6.5074 | 6.5630 |
| (0.125, 0.25, 0.125) | 4.5210 | 4.7234 | 4.7957 | 6.4094 | 6.5302 | 6.5907 |
| (0.125, 0.375, 0.125) | 4.5738 | 4.6277 | 4.7059 | 6.4098 | 6.5230 | 6.6552 |
| (0.25, 0.375, −0.125) | 4.2639 | 4.5521 | 4.5703 | 6.4105 | 6.4782 | 6.5320 |
| (0, 0.375, 0.125) | 4.6432 | 4.6725 | 4.7519 | 6.4186 | 6.5216 | 6.6909 |
| (0.25, 0.5, 0) | 4.3903 | 4.4251 | 4.4734 | 6.4246 | 6.4456 | 6.6089 |
| (0.125, 0.5, 0.25) | 4.5822 | 4.6104 | 4.6800 | 6.4267 | 6.5005 | 6.6507 |
| (0, 0.25, 0.125) | 4.6894 | 4.7363 | 4.8205 | 6.4284 | 6.5551 | 6.6232 |
| (0.125, 0.375, −0.375) | 4.5621 | 4.6409 | 4.6996 | 6.4302 | 6.4880 | 6.6170 |
| (0.125, 0.5, 0.125) | 4.5794 | 4.6132 | 4.6795 | 6.4327 | 6.4893 | 6.6590 |
| (0.125, 0.5, 0.375) | 4.5833 | 4.6094 | 4.6801 | 6.4347 | 6.4849 | 6.6676 |
| (0.125, 0.375, 0) | 4.5733 | 4.6372 | 4.6975 | 6.4349 | 6.4971 | 6.6242 |
| (0, 0, 0.5) | 4.7117 | 4.8952 | 4.9843 | 6.4465 | 6.5539 | 6.6517 |
| (0, 0, 0.375) | 4.7116 | 4.8964 | 4.9835 | 6.4458 | 6.5551 | 6.6371 |
| (0.125, 0.25, −0.25) | 4.5141 | 4.7355 | 4.7856 | 6.4377 | 6.4949 | 6.5284 |
| (0, 0, 0.25) | 4.7146 | 4.8995 | 4.9811 | 6.4441 | 6.5583 | 6.6111 |
| (0.125, 0.25, 0) | 4.5172 | 4.7397 | 4.7799 | 6.4407 | 6.4978 | 6.5531 |
| (0, 0, 0.125) | 4.7170 | 4.9027 | 4.9786 | 6.4421 | 6.5625 | 6.5901 |
| (0, 0, 0) | 4.7179 | 4.9041 | 4.9775 | 6.4413 | 6.5653 | 6.5813 |
| (0, 0.5, 0.25) | 4.6243 | 4.6529 | 4.7277 | 6.4418 | 6.4922 | 6.7081 |
| (0, 0.125, 0.375) | 4.7080 | 4.8406 | 4.9427 | 6.4423 | 6.5673 | 6.6507 |
| (0, 0.375, 0) | 4.6430 | 4.6743 | 4.7480 | 6.4431 | 6.5034 | 6.6481 |
| (0.125, 0.375, −0.25) | 4.5648 | 4.6487 | 4.6909 | 6.4435 | 6.4962 | 6.5793 |
| (0.125, 0.5, 0) | 4.5803 | 4.6123 | 4.6796 | 6.4458 | 6.4694 | 6.6763 |
| (0, 0.5, 0.125) | 4.6238 | 4.6534 | 4.7276 | 6.4459 | 6.4865 | 6.7082 |
| (0.125, 0.375, −0.125) | 4.5697 | 4.6469 | 4.6902 | 6.4475 | 6.4963 | 6.5833 |
| (0, 0.125, 0.25) | 4.7076 | 4.8470 | 4.9358 | 6.4492 | 6.5644 | 6.6201 |
| (0, 0.5, 0) | 4.6232 | 4.6539 | 4.7276 | 6.4514 | 6.4795 | 6.7084 |
| (0, 0.25, 0) | 4.6874 | 4.7447 | 4.8113 | 6.4586 | 6.5367 | 6.5799 |
| (0, 0.125, 0.125) | 4.7071 | 4.8584 | 4.9240 | 6.4599 | 6.5605 | 6.5894 |
| (0.125, 0.25, −0.125) | 4.5142 | 4.7490 | 4.7714 | 6.4611 | 6.4886 | 6.5161 |
| (0, 0.375, −0.25) | 4.6432 | 4.6752 | 4.7452 | 6.4665 | 6.4915 | 6.6157 |
| (0, 0.125, 0) | 4.7068 | 4.8700 | 4.9122 | 6.4684 | 6.5571 | 6.5724 |
| (0, 0.25, −0.125) | 4.6864 | 4.7489 | 4.8067 | 6.4788 | 6.5290 | 6.5561 |

BoltzTraP2 returned 5.2338 eV for the valence band's top and 6.1859 eV for the conduction band's bottom. Their difference is a gap of 0.952 eV, against 1.013 eV in the run that relaxed the cell, which had rVV10 and other settings. A semilocal gap is too narrow, and a hybrid functional widens it by mixing in exact exchange. In separate runs in our DFT code, the dielectric-dependent hybrid of r²SCAN made this state's gap 0.716 eV wider than r²SCAN did, so for transport the two sides were moved that much further apart. That matters only for carriers that heat excites across it, and leaves the masses as they are.

A series can swing between its points, so 40 further k-points beside the edges were calculated and kept out of the fit:

| k | V1 calculated | V1 fitted | C1 calculated | C1 fitted |
| --- | --- | --- | --- | --- |
| (0.379, −0.009, −0.005) | 5.1463 | 5.1462 | 6.1992 | 6.1992 |
| (0.355, −0.007, 0.014) | 5.1233 | 5.1245 | 6.1995 | 6.1989 |
| (0.363, 0.024, −0.035) | 5.1259 | 5.1270 | 6.1989 | 6.1985 |
| (0.324, 0.044, 0.028) | 5.0771 | 5.0799 | 6.2103 | 6.2090 |
| (0.379, −0.009, 0.495) | 5.1596 | 5.1594 | 6.1978 | 6.1979 |
| (0.355, −0.007, −0.486) | 5.1373 | 5.1387 | 6.1967 | 6.1962 |
| (0.363, 0.024, 0.465) | 5.1393 | 5.1404 | 6.2006 | 6.2003 |
| (0.324, 0.044, −0.472) | 5.0966 | 5.0987 | 6.2033 | 6.2022 |
| (0.379, −0.009, −0.38) | 5.1601 | 5.1599 | 6.1916 | 6.1917 |
| (0.355, −0.007, −0.361) | 5.1374 | 5.1388 | 6.1898 | 6.1891 |
| (0.363, 0.024, −0.41) | 5.1405 | 5.1415 | 6.1932 | 6.1929 |
| (0.324, 0.044, −0.347) | 5.0950 | 5.0973 | 6.1965 | 6.1949 |
| (0.379, −0.009, −0.255) | 5.1568 | 5.1566 | 6.1896 | 6.1897 |
| (0.355, −0.007, −0.236) | 5.1336 | 5.1350 | 6.1878 | 6.1871 |
| (0.363, 0.024, −0.285) | 5.1374 | 5.1385 | 6.1900 | 6.1897 |
| (0.324, 0.044, −0.222) | 5.0890 | 5.0915 | 6.1953 | 6.1935 |
| (0.379, −0.009, −0.13) | 5.1511 | 5.1510 | 6.1924 | 6.1926 |
| (0.355, −0.007, −0.111) | 5.1278 | 5.1291 | 6.1915 | 6.1908 |
| (0.363, 0.024, −0.16) | 5.1315 | 5.1326 | 6.1922 | 6.1918 |
| (0.324, 0.044, −0.097) | 5.0815 | 5.0841 | 6.2005 | 6.1987 |
| (−0.496, −0.009, −0.005) | 5.2197 | 5.2196 | 6.2082 | 6.2081 |
| (0.48, −0.007, 0.014) | 5.2181 | 5.2177 | 6.2078 | 6.2078 |
| (0.488, 0.024, −0.035) | 5.2093 | 5.2088 | 6.2091 | 6.2092 |
| (0.449, 0.044, 0.028) | 5.1704 | 5.1691 | 6.2122 | 6.2122 |
| (−0.496, −0.009, 0.12) | 5.2215 | 5.2214 | 6.2076 | 6.2076 |
| (0.48, −0.007, 0.139) | 5.2200 | 5.2196 | 6.2086 | 6.2083 |
| (0.488, 0.024, 0.09) | 5.2104 | 5.2098 | 6.2097 | 6.2096 |
| (0.449, 0.044, 0.153) | 5.1733 | 5.1720 | 6.2145 | 6.2141 |
| (−0.496, −0.009, 0.245) | 5.2259 | 5.2258 | 6.2059 | 6.2059 |
| (0.48, −0.007, 0.264) | 5.2245 | 5.2241 | 6.2072 | 6.2069 |
| (0.488, 0.024, 0.215) | 5.2145 | 5.2140 | 6.2089 | 6.2087 |
| (0.449, 0.044, 0.278) | 5.1787 | 5.1774 | 6.2134 | 6.2132 |
| (−0.496, −0.009, 0.37) | 5.2304 | 5.2303 | 6.2035 | 6.2036 |
| (0.48, −0.007, 0.389) | 5.2290 | 5.2286 | 6.2041 | 6.2041 |
| (0.488, 0.024, 0.34) | 5.2193 | 5.2187 | 6.2064 | 6.2064 |
| (0.449, 0.044, 0.403) | 5.1834 | 5.1820 | 6.2096 | 6.2100 |
| (−0.496, −0.009, 0.495) | 5.2324 | 5.2323 | 6.2023 | 6.2023 |
| (0.48, −0.007, −0.486) | 5.2309 | 5.2305 | 6.2018 | 6.2020 |
| (0.488, 0.024, 0.465) | 5.2220 | 5.2214 | 6.2042 | 6.2043 |
| (0.449, 0.044, −0.472) | 5.1850 | 5.1834 | 6.2062 | 6.2071 |

Over all the bands, weighted by how near each level is to its edge, the root mean square miss is 1.0 meV. The series overshoots the calculated edges by 3 meV at most.

### Valleys and band edges

A valley is a minimum of a band's distance from the gap. Minima with a barrier of under 15 meV between them count as one valley, which is placed at a point of symmetry if it holds one, and its depth is that of its lowest point. These lie within 0.3 eV of their edge. Copies are those that symmetry makes, less any that are joined in that way, and more copies or bands hold more carriers at the same energy.

| Carriers | k | Depth (eV) | Copies | Bands |
| --- | --- | --- | --- | --- |
| holes | (0.5, 0, 0.5) | 0.000 | 1 | 1 |
| holes | (0.5, 0, 0) | 0.150 | 1 | 1 |
| electrons | (0.333, 0, −0.25) | 0.000 | 2 | 1 |
| electrons | (0.264, 0.083, 0.181) | 0.169 | 2 | 1 |
| electrons | (0.5, 0.139, −0.069) | 0.252 | 2 | 1 |
| electrons | (0.5, 0.5, 0.5) | 0.253 | 1 | 1 |

The highest valence band is 1.65 eV wide among the calculated points, and the lowest conduction band 0.29 eV.

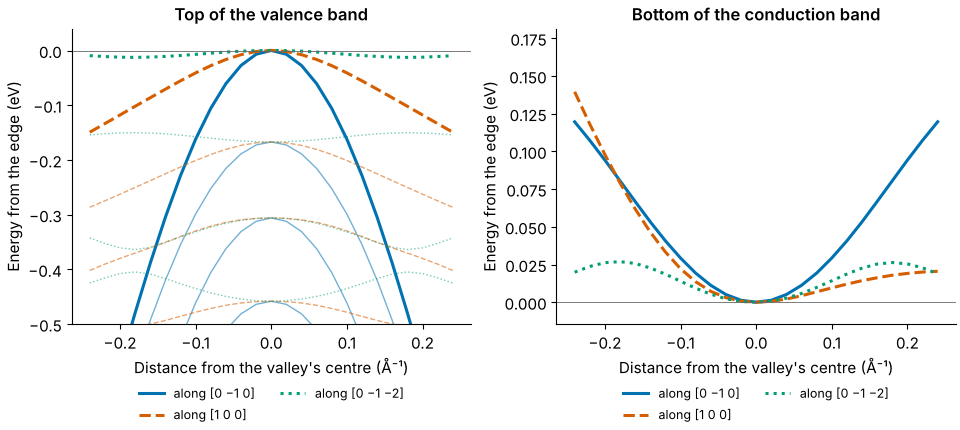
The interpolated bands of TaVAu2O6 (S6) near each edge, in r²SCAN, along the three principal axes of that side's conductivity. Thick lines are the band at the edge, and thin ones any of the next three that come into view. The two panels have their own scales.

The band at the holes' edge, in eV from that edge, through k = (0.5, 0, 0.5):

| Distance (Å⁻¹) | Along [0 −1 0] | Along [1 0 0] | Along [0 −1 −2] |
| --- | --- | --- | --- |
| −0.24 | −0.7719 | −0.1493 | −0.0094 |
| −0.22 | −0.6730 | −0.1336 | −0.0110 |
| −0.20 | −0.5749 | −0.1178 | −0.0122 |
| −0.18 | −0.4796 | −0.1019 | −0.0125 |
| −0.16 | −0.3889 | −0.0863 | −0.0120 |
| −0.14 | −0.3048 | −0.0707 | −0.0108 |
| −0.12 | −0.2287 | −0.0554 | −0.0091 |
| −0.10 | −0.1621 | −0.0409 | −0.0070 |
| −0.08 | −0.1058 | −0.0277 | −0.0048 |
| −0.06 | −0.0606 | −0.0164 | −0.0028 |
| −0.04 | −0.0273 | −0.0076 | −0.0012 |
| −0.02 | −0.0068 | −0.0018 | −0.0002 |
| 0.00 | 0.0002 | 0.0002 | 0.0002 |
| 0.02 | −0.0068 | −0.0018 | −0.0002 |
| 0.04 | −0.0273 | −0.0076 | −0.0012 |
| 0.06 | −0.0606 | −0.0164 | −0.0028 |
| 0.08 | −0.1058 | −0.0277 | −0.0048 |
| 0.10 | −0.1621 | −0.0409 | −0.0070 |
| 0.12 | −0.2287 | −0.0554 | −0.0091 |
| 0.14 | −0.3048 | −0.0707 | −0.0108 |
| 0.16 | −0.3889 | −0.0863 | −0.0120 |
| 0.18 | −0.4796 | −0.1019 | −0.0125 |
| 0.20 | −0.5749 | −0.1178 | −0.0122 |
| 0.22 | −0.6730 | −0.1336 | −0.0110 |
| 0.24 | −0.7719 | −0.1493 | −0.0094 |

Its rise is its mean move away from the gap at ±0.04 Å⁻¹, and a parabola has m/mₑ = 3.81 eV Å² × k² over that rise. These masses are the fitted series' at this one point, and the next section's average over all the warm carriers.

| Along | Rise (meV) | Mass (mₑ) |
| --- | --- | --- |
| [0 −1 0] | 27.50 | 0.22 |
| [1 0 0] | 7.80 | 0.78 |
| [0 −1 −2] | 1.40 | 4.4 |

The band at the electrons' edge, in eV from that edge, through k = (0.333, 0, −0.25):

| Distance (Å⁻¹) | Along [0 −1 0] | Along [1 0 0] | Along [0 −1 −2] |
| --- | --- | --- | --- |
| −0.24 | 0.1196 | 0.1395 | 0.0199 |
| −0.22 | 0.1073 | 0.1181 | 0.0237 |
| −0.20 | 0.0942 | 0.0979 | 0.0262 |
| −0.18 | 0.0805 | 0.0791 | 0.0269 |
| −0.16 | 0.0668 | 0.0619 | 0.0257 |
| −0.14 | 0.0533 | 0.0465 | 0.0227 |
| −0.12 | 0.0407 | 0.0333 | 0.0186 |
| −0.10 | 0.0293 | 0.0222 | 0.0139 |
| −0.08 | 0.0193 | 0.0136 | 0.0093 |
| −0.06 | 0.0112 | 0.0072 | 0.0053 |
| −0.04 | 0.0051 | 0.0030 | 0.0023 |
| −0.02 | 0.0013 | 0.0007 | 0.0005 |
| 0.00 | 0.0000 | 0.0000 | 0.0000 |
| 0.02 | 0.0013 | 0.0006 | 0.0008 |
| 0.04 | 0.0051 | 0.0021 | 0.0027 |
| 0.06 | 0.0112 | 0.0043 | 0.0058 |
| 0.08 | 0.0193 | 0.0069 | 0.0098 |
| 0.10 | 0.0293 | 0.0095 | 0.0142 |
| 0.12 | 0.0407 | 0.0120 | 0.0187 |
| 0.14 | 0.0533 | 0.0143 | 0.0226 |
| 0.16 | 0.0668 | 0.0162 | 0.0253 |
| 0.18 | 0.0805 | 0.0179 | 0.0263 |
| 0.20 | 0.0942 | 0.0191 | 0.0254 |
| 0.22 | 0.1073 | 0.0200 | 0.0228 |
| 0.24 | 0.1196 | 0.0205 | 0.0189 |

Its rises and masses are found in the same way.

| Along | Rise (meV) | Mass (mₑ) |
| --- | --- | --- |
| [0 −1 0] | 5.10 | 1.2 |
| [1 0 0] | 2.55 | 2.4 |
| [0 −1 −2] | 2.50 | 2.4 |

### Effective masses

The mass that counts for conduction averages over every valley and band that the carriers occupy. With one time τ between collisions, σ = ne²τ/m, so the calculated σ/τ and n give the tensor 1/m without any knowledge of τ.

For holes at 300 K, BoltzTraP2 returned these densities and conductivities, with σ/τ in 10¹⁶ S/(m s):

| Fermi level into the band (eV) | Holes per cm³ | xx | xy | xz | yy | yz | zz |
| --- | --- | --- | --- | --- | --- | --- | --- |
| −0.200 | 1.05×10¹⁶ | 0.0013 | 0.0000 | −0.0025 | 0.1163 | 0.0000 | 0.0250 |
| −0.180 | 2.28×10¹⁶ | 0.0029 | 0.0000 | −0.0055 | 0.2521 | 0.0000 | 0.0541 |
| −0.160 | 4.95×10¹⁶ | 0.0062 | 0.0000 | −0.0120 | 0.5462 | 0.0000 | 0.1171 |
| −0.140 | 1.07×10¹⁷ | 0.0134 | 0.0000 | −0.0259 | 1.1827 | 0.0000 | 0.2537 |
| −0.120 | 2.32×10¹⁷ | 0.0291 | 0.0000 | −0.0560 | 2.5583 | −0.0001 | 0.5485 |
| −0.100 | 5.01×10¹⁷ | 0.0626 | 0.0000 | −0.1208 | 5.5202 | −0.0001 | 1.1828 |
| −0.080 | 1.08×10¹⁸ | 0.1337 | 0.0001 | −0.2591 | 11.8495 | −0.0002 | 2.5356 |
| −0.060 | 2.29×10¹⁸ | 0.2810 | 0.0001 | −0.5492 | 25.1616 | −0.0004 | 5.3689 |
| −0.040 | 4.77×10¹⁸ | 0.5726 | 0.0003 | −1.1368 | 52.2825 | −0.0006 | 11.0912 |
| −0.020 | 9.58×10¹⁸ | 1.1034 | 0.0005 | −2.2515 | 104.3630 | −0.0004 | 21.8891 |
| 0.000 | 1.81×10¹⁹ | 1.9527 | 0.0009 | −4.1480 | 195.1850 | 0.0007 | 40.1077 |
| +0.020 | 3.17×10¹⁹ | 3.1208 | 0.0016 | −6.9206 | 334.3340 | 0.0023 | 66.4712 |
| +0.040 | 5.07×10¹⁹ | 4.5468 | 0.0014 | −10.3449 | 520.2970 | 0.0025 | 98.7145 |
| +0.060 | 7.51×10¹⁹ | 6.2173 | −0.0008 | −13.9955 | 742.7510 | 0.0013 | 132.8450 |

Between those rows, the 1.0×10¹⁷ holes per cm³ of a net doping of 10¹⁷ have this σ/τ, in the same unit:

```
    0.0125     0.0000    -0.0242
    0.0000     1.1035     0.0000
   -0.0242     0.0000     0.2367
```

Dividing by ne²/mₑ = 0.2818, also in that unit, gives 1/m in 1/mₑ:

```
    0.045     0.000    -0.086
    0.000     3.916     0.000
   -0.086     0.000     0.840
```

Its principal masses are 0.26 along [0 −1 0], 1.2 along [−1 0 0] and 28 along [0 −1 −2]. The conductivity mass of grains side by side is their harmonic mean, 0.625 mₑ. The Fermi level lies 0.142 eV from the edge, inside the gap, where one parabolic band of free electrons would hold 1.04×10¹⁷ per cm³. The density-of-states mass is therefore (1.00×10¹⁷/1.04×10¹⁷)^(2/3) = 0.974 mₑ.

With four different tenths of the k-points left out of the fit, though never the two at the edges, the conductivity mass is 0.6253, 0.6261, 0.6249 and 0.6250. Its largest change, 0.0011 mₑ, is taken as the error from the sampling.

For electrons at 300 K, BoltzTraP2 returned these densities and conductivities, with σ/τ in 10¹⁶ S/(m s):

| Fermi level into the band (eV) | Electrons per cm³ | xx | xy | xz | yy | yz | zz |
| --- | --- | --- | --- | --- | --- | --- | --- |
| −0.248 | 1.21×10¹⁶ | 0.0030 | 0.0000 | −0.0005 | 0.0202 | 0.0000 | 0.0080 |
| −0.228 | 2.62×10¹⁶ | 0.0064 | 0.0000 | −0.0010 | 0.0437 | 0.0000 | 0.0174 |
| −0.208 | 5.67×10¹⁶ | 0.0139 | 0.0000 | −0.0023 | 0.0947 | 0.0000 | 0.0377 |
| −0.188 | 1.23×10¹⁷ | 0.0302 | 0.0000 | −0.0049 | 0.2052 | 0.0000 | 0.0816 |
| −0.168 | 2.66×10¹⁷ | 0.0654 | 0.0000 | −0.0106 | 0.4446 | 0.0000 | 0.1769 |
| −0.148 | 5.77×10¹⁷ | 0.1416 | 0.0000 | −0.0229 | 0.9630 | 0.0000 | 0.3832 |
| −0.128 | 1.25×10¹⁸ | 0.3061 | 0.0000 | −0.0497 | 2.0839 | 0.0001 | 0.8294 |
| −0.108 | 2.70×10¹⁸ | 0.6599 | 0.0000 | −0.1077 | 4.5002 | 0.0002 | 1.7921 |
| −0.088 | 5.81×10¹⁸ | 1.4138 | 0.0000 | −0.2333 | 9.6770 | 0.0004 | 3.8584 |
| −0.068 | 1.24×10¹⁹ | 2.9896 | 0.0001 | −0.5049 | 20.6215 | 0.0009 | 8.2434 |
| −0.048 | 2.61×10¹⁹ | 6.1557 | 0.0001 | −1.0897 | 43.1355 | 0.0016 | 17.3397 |
| −0.028 | 5.32×10¹⁹ | 12.0500 | 0.0000 | −2.3323 | 87.0338 | 0.0028 | 35.4028 |

Between those rows, the 1.0×10¹⁷ electrons per cm³ of a net doping of 10¹⁷ have this σ/τ, in the same unit:

```
    0.024559     0.000001    -0.003972
    0.000001     0.166966     0.000007
   -0.003972     0.000007     0.066426
```

Dividing by ne²/mₑ = 0.2818, also in that unit, gives 1/m in 1/mₑ:

```
    0.08715     0.00000    -0.01409
    0.00000     0.59251     0.00003
   -0.01409     0.00003     0.23572
```

Its principal masses are 1.7 along [0 −1 0], 4.2 along [−1 0 0] and 12 along [0 −1 −2]. The conductivity mass of grains side by side is their harmonic mean, 3.28 mₑ. The Fermi level lies 0.193 eV from the edge, inside the gap, where one parabolic band of free electrons would hold 1.41×10¹⁶ per cm³. The density-of-states mass is therefore (1.00×10¹⁷/1.41×10¹⁶)^(2/3) = 3.68 mₑ.

With four different tenths of the k-points left out of the fit, though never the two at the edges, the conductivity mass is 3.269, 3.279, 3.276 and 3.277. Its largest change, 0.0087 mₑ, is taken as the error from the sampling. BoltzTraP2's four fits and sums, for both carriers, took 44 s on 4 CPUs (AMD EPYC).

Hotter carriers reach further from the edge, where a band is no longer a parabola and other valleys begin:

| Carriers | T (K) | Lightest | Middle | Heaviest | Conductivity mass | Density-of-states mass |
| --- | --- | --- | --- | --- | --- | --- |
| holes | 300 | 0.255 | 1.18 | 28.3 | 0.625 | 0.974 |
| holes | 600 | 0.320 | 1.87 | over 30 | 0.813 | 1.01 |
| holes | 900 | 0.409 | 2.88 | over 30 | 1.06 | 1.15 |
| electrons | 300 | 1.69 | 4.22 | 11.7 | 3.28 | 3.68 |
| electrons | 600 | 2.73 | 4.53 | 16.1 | 4.62 | 3.52 |
| electrons | 900 | 4.49 | 5.55 | 16.8 | 6.49 | 3.72 |

### The undoped crystal

A band holds carriers as N = 2(m kT/2πħ²)^(3/2) levels at its edge would, with m the density-of-states mass above. Heat then excites nᵢ = √(N_c N_v) exp(−E_g/2kT) of each kind. The gap is 0.952 + 0.716 = 1.668 eV, with the correction from the dielectric-dependent hybrid of r²SCAN, and is kept at its value for atoms at rest. Hybrids differ in how much exact exchange they mix in, and so in the gap. In the calculation of this polymorph's optics, HSE06 widens it by 1.658 − 1.021 = 0.637 eV. That would multiply nᵢ at 300 K by exp((0.716 − 0.637) eV/2kT), which is about 4.6, and shows how uncertain nᵢ is.

| T (K) | N_c (per cm³) | N_v (per cm³) | E_g/2kT | nᵢ (per cm³) | Fermi level above the valence top (eV) |
| --- | --- | --- | --- | --- | --- |
| 300 | 1.77×10²⁰ | 2.41×10¹⁹ | 32.26 | 6.38×10⁵ | 0.808 |
| 600 | 4.70×10²⁰ | 7.19×10¹⁹ | 16.13 | 1.81×10¹³ | 0.786 |
| 900 | 9.34×10²⁰ | 1.61×10²⁰ | 10.75 | 8.29×10¹⁵ | 0.766 |

### The Hall effect

With one kind of carrier alone, a Hall measurement gives n/r in place of the carriers' density n. With one time between collisions, the factor r is 1 for a single parabolic band, and departs from it where bands are warped or where light and heavy carriers conduct together. The sums were taken on a mesh of 99×99×33. For each carrier, S is the sum of v²(−∂f/∂E) along an axis, in 1/mₑ, and A is that of the slopes times the band's curvature in the plane of two axes, in 1/mₑ². For a field along axis 3, r₃ = A₁₂/(S₁S₂), and likewise for the others. None is given where the carriers would have to move along an axis with a mass over 3, since they would hop. A time that changes with energy would raise r. The fit and these sums took 40 s on 16 CPUs (Intel Xeon).

For holes, axes 1, 2 and 3 lie along [0 1 0], [−1 0 0] and [0 −1 −2].

| T (K) | Per cm³ | S₁ | S₂ | S₃ | A₂₃ | A₁₃ | A₁₂ | r₃ |
| --- | --- | --- | --- | --- | --- | --- | --- | --- |
| 300 | 10¹⁷ | 3.915 | 0.8491 | 0.03539 | 0.02538 | 0.1253 | 3.390 | 1.02 |
| 300 | 10¹⁹ | 3.863 | 0.8185 | 0.03181 | 0.02049 | 0.1074 | 3.223 | 1.02 |
| 300 | 10²⁰ | 3.383 | 0.5779 | 0.02141 | 0.005058 | 0.04373 | 1.932 | 0.99 |
| 600 | 10¹⁷ | 3.129 | 0.5338 | 0.02714 | 0.009706 | 0.05831 | 1.787 | 1.07 |
| 600 | 10¹⁹ | 3.093 | 0.5194 | 0.02679 | 0.009032 | 0.05539 | 1.714 | 1.07 |
| 600 | 10²⁰ | 2.799 | 0.4119 | 0.02597 | 0.005940 | 0.04027 | 1.182 | 1.02 |
| 900 | 10¹⁷ | 2.447 | 0.3465 | 0.02803 | 0.007130 | 0.04432 | 0.8609 | 1.02 |
| 900 | 10¹⁹ | 2.429 | 0.3410 | 0.02802 | 0.007016 | 0.04375 | 0.8338 | 1.01 |
| 900 | 10²⁰ | 2.283 | 0.2987 | 0.02822 | 0.006389 | 0.04031 | 0.6276 | 0.92 |

### Limits

A mass's error bar is its largest change when a tenth of the k-points is left out of the fit. That covers the sampling alone, and not the functional or the model. Along [0 −1 −2] the holes' mass is over 3, so their motion that way would be by hopping, and band transport's values along it aren't to be believed. Spin–orbit coupling is left out of S6, though heavy elements make up much of a band edge in the run that relaxed the cell, so that side's mass is uncertain. No Boltzmann mobility is given for holes. It would need the static permittivity and the elastic constants of this cell from DFT. No Boltzmann mobility is given for electrons. The electrons' conductivity mass is over 3 electron masses, so they would go only about an atomic spacing between collisions, and band transport doesn't describe them. Whether the crystal can be doped is a question for its defects.

## Thermoelectric transport in TaVAu2O6 (S6)

The bands are VASP's, in r²SCAN, with a Hubbard U where the polymorph has one.

The values are those of state S6, which stands for the polymorph. The bands, and any rates of scattering, are those of the calculation of the carriers.

### From the bands alone

The Seebeck coefficient S is the mean entropy that a carrier takes with it, over its charge. It depends on how the time between collisions changes with energy, and not on its size, so with few carriers, all of one kind, the bands nearly settle it. Rigid bands are filled to each doping. Two simple models show how much it hangs on the scattering: one time for all carriers, and a rate in proportion to the density of states, as sound waves give. σ/τ is the conductivity for each second of that one time. A mean S is tr(σS)/tr σ, in which each direction counts by its conductivity, so off-diagonal terms can put it outside the three entries shown. The second model's rate can turn the sign of S, which is that model's doing and no prediction. Where heat excites about as many carriers as the doping gives, electrons and holes cancel in S, which then hangs on the gap and on the ratio of their times.

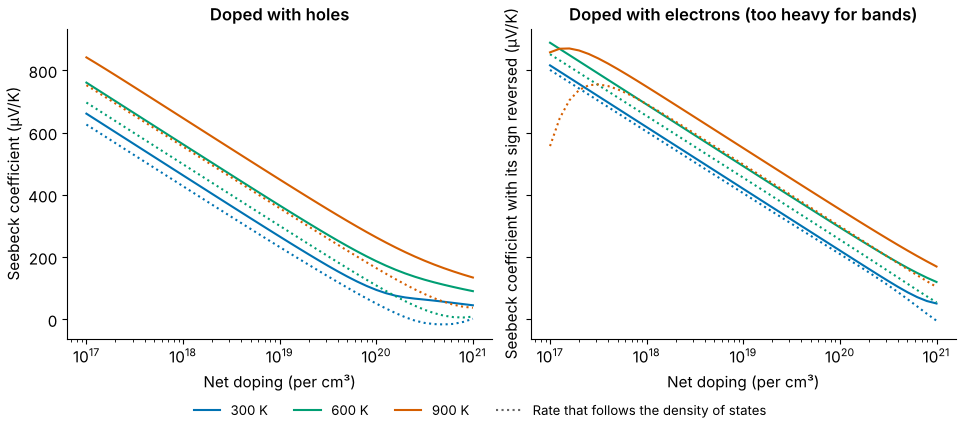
The Seebeck coefficient of TaVAu2O6 (S6) from its bands alone, for grains side by side. Solid lines give every carrier the same time between collisions, and dotted ones a rate of scattering in proportion to the density of states. Where the carriers are too heavy for bands, the values are only formal.

With holes, BoltzTraP2's sums give the following, with S in μV/K:

| T (K) | Net doping per cm³ | Fermi level into the band (eV) | S xx | S yy | S zz | Mean S | Mean S in the second model | σ/τ (S/(m s)) |
| --- | --- | --- | --- | --- | --- | --- | --- | --- |
| 300 | 10¹⁷ | −0.142 | +622 | +665 | +643 | +661 | +626 | 4.51×10¹⁵ |
| 300 | 3×10¹⁷ | −0.113 | +527 | +571 | +548 | +567 | +532 | 1.35×10¹⁶ |
| 300 | 10¹⁸ | −0.082 | +424 | +467 | +445 | +463 | +428 | 4.50×10¹⁶ |
| 300 | 3×10¹⁸ | −0.053 | +331 | +373 | +350 | +369 | +334 | 1.35×10¹⁷ |
| 300 | 10¹⁹ | −0.019 | +234 | +270 | +247 | +266 | +233 | 4.43×10¹⁷ |
| 300 | 3×10¹⁹ | +0.018 | +159 | +180 | +156 | +176 | +143 | 1.28×10¹⁸ |
| 300 | 10²⁰ | +0.077 | +123 | +98 | +72 | +95 | +51 | 3.74×10¹⁸ |
| 300 | 3×10²⁰ | +0.160 | +120 | +67 | +37 | +64 | −10 | 8.58×10¹⁸ |
| 300 | 10²¹ | +0.265 | +84 | +47 | +5 | +45 | +2 | 1.89×10¹⁹ |
| 600 | 10¹⁷ | −0.340 | +810 | +766 | +725 | +761 | +697 | 3.47×10¹⁵ |
| 600 | 3×10¹⁷ | −0.283 | +716 | +672 | +631 | +666 | +602 | 1.04×10¹⁶ |
| 600 | 10¹⁸ | −0.221 | +613 | +568 | +527 | +563 | +499 | 3.46×10¹⁶ |
| 600 | 3×10¹⁸ | −0.164 | +519 | +474 | +433 | +468 | +404 | 1.04×10¹⁷ |
| 600 | 10¹⁹ | −0.100 | +420 | +372 | +330 | +366 | +301 | 3.42×10¹⁷ |
| 600 | 3×10¹⁹ | −0.038 | +336 | +281 | +239 | +276 | +208 | 9.98×10¹⁷ |
| 600 | 10²⁰ | +0.039 | +262 | +192 | +147 | +187 | +109 | 3.04×10¹⁸ |
| 600 | 3×10²⁰ | +0.126 | +205 | +134 | +88 | +130 | +34 | 7.52×10¹⁸ |
| 600 | 10²¹ | +0.247 | +128 | +91 | +82 | +91 | +9 | 1.82×10¹⁹ |
| 900 | 10¹⁷ | −0.572 | +878 | +846 | +810 | +842 | +753 | 2.67×10¹⁵ |
| 900 | 3×10¹⁷ | −0.487 | +813 | +753 | +723 | +750 | +659 | 7.96×10¹⁵ |
| 900 | 10¹⁸ | −0.394 | +713 | +650 | +620 | +647 | +555 | 2.65×10¹⁶ |
| 900 | 3×10¹⁸ | −0.309 | +619 | +555 | +526 | +552 | +461 | 7.93×10¹⁶ |
| 900 | 10¹⁹ | −0.214 | +517 | +452 | +423 | +450 | +357 | 2.63×10¹⁷ |
| 900 | 3×10¹⁹ | −0.127 | +425 | +360 | +333 | +358 | +264 | 7.76×10¹⁷ |
| 900 | 10²⁰ | −0.025 | +329 | +265 | +242 | +264 | +165 | 2.45×10¹⁸ |
| 900 | 3×10²⁰ | +0.080 | +246 | +191 | +185 | +192 | +85 | 6.53×10¹⁸ |
| 900 | 10²¹ | +0.220 | +150 | +129 | +188 | +135 | +37 | 1.75×10¹⁹ |

With four different tenths of the k-points left out of the fit, the mean S at 300 K and 10¹⁹ holes per cm³ is +266.5, +266.5, +266.3 and +266.4.

With electrons, which are too heavy for band transport, so that these are formal values, BoltzTraP2's sums give the following, with S in μV/K:

| T (K) | Net doping per cm³ | Fermi level into the band (eV) | S xx | S yy | S zz | Mean S | Mean S in the second model | σ/τ (S/(m s)) |
| --- | --- | --- | --- | --- | --- | --- | --- | --- |
| 300 | 10¹⁷ | −0.193 | −779 | −810 | −845 | −816 | −802 | 8.60×10¹⁴ |
| 300 | 3×10¹⁷ | −0.165 | −685 | −715 | −751 | −722 | −707 | 2.58×10¹⁵ |
| 300 | 10¹⁸ | −0.134 | −581 | −611 | −647 | −618 | −603 | 8.60×10¹⁵ |
| 300 | 3×10¹⁸ | −0.105 | −486 | −517 | −552 | −523 | −509 | 2.58×10¹⁶ |
| 300 | 10¹⁹ | −0.074 | −383 | −413 | −449 | −420 | −405 | 8.56×10¹⁶ |
| 300 | 3×10¹⁹ | −0.044 | −289 | −318 | −354 | −325 | −312 | 2.55×10¹⁷ |
| 300 | 10²⁰ | −0.009 | −190 | −212 | −252 | −221 | −210 | 8.27×10¹⁷ |
| 300 | 3×10²⁰ | +0.032 | −116 | −113 | −161 | −128 | −115 | 2.30×10¹⁸ |
| 300 | 10²¹ | +0.110 | −151 | −12 | −78 | −51 | +4 | 5.50×10¹⁸ |
| 600 | 10¹⁷ | −0.437 | −941 | −861 | −921 | −889 | −852 | 6.10×10¹⁴ |
| 600 | 3×10¹⁷ | −0.380 | −846 | −766 | −827 | −794 | −758 | 1.83×10¹⁵ |
| 600 | 10¹⁸ | −0.318 | −742 | −662 | −723 | −691 | −654 | 6.10×10¹⁵ |
| 600 | 3×10¹⁸ | −0.261 | −648 | −568 | −628 | −596 | −559 | 1.83×10¹⁶ |
| 600 | 10¹⁹ | −0.199 | −545 | −464 | −525 | −492 | −455 | 6.08×10¹⁶ |
| 600 | 3×10¹⁹ | −0.141 | −452 | −369 | −430 | −398 | −360 | 1.81×10¹⁷ |
| 600 | 10²⁰ | −0.076 | −354 | −265 | −327 | −295 | −256 | 5.90×10¹⁷ |
| 600 | 3×10²⁰ | −0.011 | −276 | −170 | −235 | −205 | −160 | 1.66×10¹⁸ |
| 600 | 10²¹ | +0.076 | −207 | −75 | −143 | −120 | −55 | 4.41×10¹⁸ |
| 900 | 10¹⁷ | −0.708 | −1003 | −758 | −942 | −858 | −557 | 4.56×10¹⁴ |
| 900 | 3×10¹⁷ | −0.624 | −915 | −798 | −873 | −842 | −755 | 1.31×10¹⁵ |
| 900 | 10¹⁸ | −0.530 | −812 | −711 | −773 | −748 | −692 | 4.35×10¹⁵ |
| 900 | 3×10¹⁸ | −0.445 | −718 | −617 | −678 | −654 | −601 | 1.30×10¹⁶ |
| 900 | 10¹⁹ | −0.352 | −614 | −514 | −575 | −550 | −498 | 4.33×10¹⁶ |
| 900 | 3×10¹⁹ | −0.266 | −520 | −419 | −480 | −456 | −403 | 1.29×10¹⁷ |
| 900 | 10²⁰ | −0.171 | −418 | −316 | −377 | −353 | −299 | 4.24×10¹⁷ |
| 900 | 3×10²⁰ | −0.080 | −327 | −223 | −284 | −262 | −205 | 1.22×10¹⁸ |
| 900 | 10²¹ | +0.030 | −230 | −129 | −187 | −170 | −104 | 3.50×10¹⁸ |

With four different tenths of the k-points left out of the fit, the mean S at 300 K and 10¹⁹ electrons per cm³ is −419.0, −419.6, −419.5 and −419.5.

### Limits

The error bar on a Seebeck coefficient from the bands alone is its largest change when a tenth of the k-points is left out of the fit. That covers the sampling alone, and not the functional or the model. Along [0 −1 −2] the holes' mass is over 3, so their motion that way would be by hopping, and band transport's values along it aren't to be believed. Spin–orbit coupling is left out of S6, though heavy elements make up much of a band edge in the run that relaxed the cell, so that side's mass is uncertain. No power factor is given for holes. It would need the static permittivity and the elastic constants of this cell from DFT. No power factor is given for electrons. The electrons' conductivity mass is over 3 electron masses, so they would go only about an atomic spacing between collisions, and band transport doesn't describe them. The electrons are so heavy that they may hop, and the Seebeck coefficient of a band then doesn't apply. The bands are taken as rigid, and as they are at 0 K. Whether the crystal can be doped so far, or survives these temperatures, isn't decided here.
